# Simulated properties of K2CrPdO5, polymorph S10

The nominal charges in K2CrPdO5 are K +1, Cr +6, Pd +2 and O -2. A structure search gave the polymorphs and their orderings their names. “The learned potential” is the interatomic potential of that search. Our DFT code, like VASP, is a plane-wave DFT code. These logs supplement a report on the compound, whose other calculations supply the inputs that aren't derived here.

S10, an ordered state, as relaxed in r²SCAN+rVV10 with no U, in fractional coordinates:
P1; a 5.465, b 8.320, c 13.828, α 76.9, β 86.6, γ 88.0
K 0.571 0.890 0.989
K 0.094 0.662 0.863
K 0.551 0.411 0.127
K 0.069 0.167 0.030
K 0.106 0.843 0.564
K 0.604 0.809 0.310
K 0.110 0.237 0.695
K 0.600 0.197 0.435
Cr 0.547 0.933 0.717
Cr 0.081 0.116 0.274
Cr 0.033 0.663 0.109
Cr 0.633 0.386 0.890
Pd 0.868 0.523 0.498
Pd 0.368 0.521 0.497
Pd 0.551 0.555 0.667
Pd 0.164 0.484 0.329
O 0.253 0.006 0.214
O 0.414 0.002 0.808
O 0.451 0.739 0.731
O 0.017 0.022 0.390
O 0.449 0.039 0.612
O 0.823 0.162 0.219
O 0.454 0.394 0.794
O 0.236 0.644 0.196
O 0.919 0.362 0.855
O 0.050 0.497 0.063
O 0.090 0.825 0.018
O 0.600 0.558 0.928
O 0.755 0.685 0.154
O 0.557 0.230 0.982
O 0.124 0.662 0.406
O 0.604 0.690 0.526
O 0.127 0.355 0.470
O 0.615 0.383 0.589
O 0.847 0.934 0.719
O 0.241 0.287 0.272
K has 5 to 8 O at 2.59–3.22 Å (uncounted ones from 3.18); Cr has 4 O at 1.62–1.69 Å; Pd has 4 O at 1.98–2.06 Å.
By those neighbours, the K polyhedra share corners, edges and faces with one another and form a three-dimensional network; no two Cr share an anion; the Pd polyhedra share edges with one another and form chains. All the bonds between cations and anions together form a three-dimensional network.

A calculation below may use another cell or other axes, or relax the structure again.

## Magnetism of K2CrPdO5, polymorph S10

These runs look for the magnetic ground state. They fix a Hubbard U, try several fillings of the open shells, and go on to compare spin orders where there are any to compare.

Starting structure, polymorph S10, as r²SCAN+rVV10 relaxed it
atoms  volume (Å³ an atom)
36     16.975

Our DFT code, linear response in r²SCAN+U, polymorph S10, in a first state, with U in = Pd 4.0 eV, cell repeated 2×1×1
Crystal: 72 atoms, lattice volume = 1222.222 Å³
Pd (atom 32 and its equivalents): n₀ = 8.8259, χ₀ = -0.1560 eV⁻¹, χ = -0.0953 eV⁻¹, U = 4.092 eV
Pd (atom 33 and its equivalents): n₀ = 8.8594, χ₀ = -0.1585 eV⁻¹, χ = -0.0953 eV⁻¹, U = 4.185 eV
Pd (atom 34 and its equivalents): n₀ = 8.7669, χ₀ = -0.1567 eV⁻¹, χ = -0.0940 eV⁻¹, U = 4.255 eV
Pd (atom 35 and its equivalents): n₀ = 8.7725, χ₀ = -0.1570 eV⁻¹, χ = -0.0939 eV⁻¹, U = 4.278 eV

U by element, polymorph S10. The U used comes from the state before the last search, as the mean over that element's sites, and the last column is how far it moves when recalculated in that search's lowest state
element  U used (eV)  from             change (eV)
Pd       4.2          linear response  no usable value

Occupation-matrix control in r²SCAN+U, polymorph S10, Pd with 8 electrons: 12 of 12 starts converged, and the lowest 12 end within 1 meV an ion of each other
above lowest (eV an ion)  gap (eV)  moments (μB)
0.0000                    1.47      Pd |m| 0.00 to 0.00

Our DFT code, U-ramping in r²SCAN+U, polymorph S10 (some columns)
ramp step   1: up U = 0.0000 eV  F+E_penalty+E_count = -65194.36887058 eV  (n_scf = 24, accepted)
ramp step   2: up U = 0.2500 eV  F+E_penalty+E_count = -65194.01272335 eV  (n_scf = 12, accepted)
ramp step   3: up U = 0.5000 eV  F+E_penalty+E_count = -65193.65940052 eV  (n_scf = 12, accepted)
ramp step   4: up U = 1.0000 eV  F+E_penalty+E_count = -65192.96083516 eV  (n_scf = 14, accepted)
ramp step   5: up U = 1.5000 eV  F+E_penalty+E_count = -65192.27242590 eV  (n_scf = 13, accepted)
ramp step   6: up U = 2.2500 eV  F+E_penalty+E_count = -65191.25735763 eV  (n_scf = 14, accepted)
ramp step   7: up U = 3.0000 eV  F+E_penalty+E_count = -65190.26149019 eV  (n_scf = 14, accepted)
ramp step   8: up U = 3.7500 eV  F+E_penalty+E_count = -65189.28296326 eV  (n_scf = 14, accepted)
ramp step   9: up U = 4.2000 eV  F+E_penalty+E_count = -65188.70348013 eV  (n_scf = 12, accepted)

The routes to the ground state at that U, polymorph S10. Each is named for its start, which the run is free to leave. The fillings tried have the nominal charge's count of electrons, or one within an electron of it. Where none of them beat the state that the search began with, an element's lowest filling is that state's
route                          E (eV)        gap (eV)  moments (μB)
lowest of all                  -65188.70348  1.466     Pd +0.00,+0.00,-0.00,-0.00
each element's lowest filling  -65188.70348  1.466     Pd +0.00,+0.00,+0.00,+0.00
Our code's search              -65188.70348  1.466     Pd +0.00,+0.00,+0.00,+0.00
U-ramping                      -65188.70348  1.466     Pd +0.00,+0.00,-0.00,-0.00

### Limits

An order is the lowest only among the collinear ones that were tried, and on the one state of the open shells that they started from. Any temperature is for classical spins with fitted couplings. For an open f shell that isn't half filled, those leave out the shell's large anisotropy, and the temperature is no prediction.

## Charges and bonding of K2CrPdO5 in polymorph S10

It is one ordered structure, in space group P1.

Bader's analysis divides space at the surfaces across which the electron density has no gradient, so that each nucleus has a basin. The basins were found in the density of all electrons, rebuilt from the projector-augmented waves, with the weights of Yu and Trinkle in critic2. The smooth valence density was then added up in them, since a grid can't resolve the cusps at the nuclei.

The cell has 36 atoms, and these vectors in Å, which fix the axes x, y and z and all fractional coordinates: a₁ = (5.4646, -0.0084, 0.0031); a₂ = (0.3013, 8.3143, -0.0183); a₃ = (0.8136, 3.1367, 13.4432). The density is that of r²SCAN+rVV10 in VASP at 600 eV, on a 4×3×2 mesh of k-points, and is tabulated on a grid of 80×120×200 points.

```
       N       E                     dE             d eps       ncg     rms          rms(c)
DAV:   1    -0.394330140625E+03   -0.39433E+03   -0.83859E+00  9656   0.373E+01    0.106E+01
DAV:   2    -0.396964702180E+03   -0.26346E+01   -0.13760E+01  9744   0.578E+01    0.237E+01
DAV:   3    -0.393105998949E+03    0.38587E+01   -0.13137E+01  9464   0.499E+01    0.533E+00
DAV:   4    -0.392887182645E+03    0.21882E+00   -0.10819E+00  9896   0.122E+01    0.306E+00
DAV:   5    -0.392842561197E+03    0.44621E-01   -0.31534E-01 10544   0.623E+00    0.242E+00
DAV:   6    -0.392781311270E+03    0.61250E-01   -0.10282E-01 10536   0.476E+00    0.136E+00
DAV:   7    -0.392772016806E+03    0.92945E-02   -0.59929E-02 10696   0.261E+00    0.887E-01
DAV:   8    -0.392770566024E+03    0.14508E-02   -0.15514E-02 10696   0.140E+00    0.556E-01
DAV:   9    -0.392770692793E+03   -0.12677E-03   -0.70420E-03 10368   0.120E+00    0.373E-01
DAV:  10    -0.392770099715E+03    0.59308E-03   -0.23210E-03  9968   0.798E-01    0.182E-01
DAV:  11    -0.392769995142E+03    0.10457E-03   -0.65376E-04  9296   0.382E-01    0.861E-02
DAV:  12    -0.392769987916E+03    0.72265E-05   -0.18938E-04  8336   0.155E-01    0.490E-02
DAV:  13    -0.392769982650E+03    0.52661E-05   -0.24959E-05  4720   0.103E-01
   1 F= -.39276998E+03 E0= -.39276998E+03  d E =-.625689E-31
```

This is critic2's table, with the atoms in order of atomic number. Volumes are in bohr³, each of 0.14818 Å³. The last column has the valence electrons in each basin, and the columns cp, ncp and mult, which label the sites, aren't used. Nor are Pop and Lap, the sums of the whole density and its Laplacian, which the cusps spoil.

```
* Integrated atomic properties
# Integrable properties 1 to 4
# Id   cp   ncp   Name  Z   mult     Volume            Pop             Lap          electrons
  1    1    1      O    8   --   1.32003044E+02  8.86842623E+00  2.04853662E-01  6.89008715E+00
  2    2    2      O    8   --   1.33825525E+02  8.90261255E+00 -5.01455636E-03  6.90554968E+00
  3    3    3      O    8   --   9.42950631E+01  9.00561009E+00 -3.26505159E-01  6.96345029E+00
  4    4    4      O    8   --   1.29112059E+02  8.89654511E+00  7.96785161E-02  6.93026318E+00
  5    5    5      O    8   --   1.19084055E+02  8.92044277E+00 -7.69041655E-02  6.92740777E+00
  6    6    6      O    8   --   1.31335483E+02  8.93641060E+00 -1.48854754E-02  6.94225488E+00
  7    7    7      O    8   --   1.04116328E+02  8.92639436E+00  1.29006855E-03  6.90597758E+00
  8    8    8      O    8   --   9.90842183E+01  8.90905598E+00  4.52163347E-02  6.90677492E+00
  9    9    9      O    8   --   1.27366726E+02  8.88460807E+00  2.03756600E-01  6.92360441E+00
  10   10   10     O    8   --   1.13481438E+02  8.91064238E+00 -2.72902694E-01  6.92634780E+00
  11   11   11     O    8   --   1.27926222E+02  8.97922234E+00 -5.59557723E-01  6.98305335E+00
  12   12   12     O    8   --   1.16609500E+02  8.97716653E+00 -4.65894371E-01  6.93013745E+00
  13   13   13     O    8   --   1.21424155E+02  8.92926758E+00 -1.03105920E-01  6.92639172E+00
  14   14   14     O    8   --   1.26052398E+02  8.92049203E+00  6.67727189E-01  6.97673560E+00
  15   15   15     O    8   --   9.03946925E+01  8.89145347E+00 -1.47297184E+00  6.88731183E+00
  16   16   16     O    8   --   1.01013337E+02  8.93540823E+00  4.70759666E-02  6.92782518E+00
  17   17   17     O    8   --   9.73785644E+01  8.90999086E+00 -3.70766478E-01  6.89768066E+00
  18   18   18     O    8   --   9.29738946E+01  8.89712836E+00 -1.54527848E-01  6.88475865E+00
  19   19   19     O    8   --   1.43141756E+02  9.01146450E+00  4.47555141E-01  6.95878650E+00
  20   20   20     O    8   --   9.92329232E+01  8.92562400E+00 -1.42472037E-01  6.97625501E+00
  21   21   21     K    19  --   1.45272811E+02  1.79521642E+01 -1.47864224E-01  8.11669900E+00
  22   22   22     K    19  --   1.33672627E+02  1.72904146E+01 -1.08313429E-01  8.12252262E+00
  23   23   23     K    19  --   1.23162218E+02  1.76676607E+01 -3.34121854E-01  8.13563835E+00
  24   24   24     K    19  --   1.39755654E+02  1.81000464E+01  6.06805892E-01  8.12027576E+00
  25   25   25     K    19  --   1.38404384E+02  1.78461667E+01  5.38974355E-01  8.13504762E+00
  26   26   26     K    19  --   1.44461760E+02  1.84053345E+01 -1.14743626E-01  8.11626008E+00
  27   27   27     K    19  --   1.40413127E+02  1.79582798E+01 -7.44082421E-02  8.11639456E+00
  28   28   28     K    19  --   1.45853092E+02  1.88987680E+01  2.49238132E-01  8.12779232E+00
  29   29   29     Cr   24  --   5.15190176E+01  2.16475147E+01  1.68832394E-01  1.18788856E+01
  30   30   30     Cr   24  --   5.12292378E+01  2.16119602E+01  5.70749074E-02  1.18938474E+01
  31   31   31     Cr   24  --   5.06342793E+01  2.08206911E+01  1.85341543E-01  1.18930713E+01
  32   32   32     Cr   24  --   5.08365165E+01  2.11355023E+01  2.73428568E-01  1.18892962E+01
  33   33   33     Pd   46  --   1.23656727E+02  4.35378924E+01 -2.81722319E-02  1.72768333E+01
  34   34   34     Pd   46  --   1.15002666E+02  4.34496564E+01 -3.38432105E-01  1.73151209E+01
  35   35   35     Pd   46  --   1.34877696E+02  4.35510912E+01  1.43373455E-01  1.71430711E+01
  36   36   36     Pd   46  --   1.35379607E+02  4.79720539E+01  1.19134126E+00  1.71485939E+01
------------------------------------------------------------------------------------------------
  Sum                            4.12398280E+03  5.86383163E+02  4.09006162E-13  3.20000004E+02
```

critic2 took 7.5 s, reading the grids included, with 16 threads (AMD EPYC).

The basins hold 320.000 of the cell's 320 valence electrons, and fill 611.11 of its 611.11 Å³. An atom's charge is the valence count that the calculation gives it, less the electrons N in its basin. Its radius is that of a sphere of the basin's volume.

| Site | Atoms | Fractional position | Valence | N | Charge (e) | Volume (Å³) | Radius (Å) |
| --- | --- | --- | --- | --- | --- | --- | --- |
| K1 | 1 | 0.571 0.890 0.989 | 9 | 8.117 | +0.883 | 21.53 | 1.73 |
| K2 | 1 | 0.094 0.662 0.863 | 9 | 8.123 | +0.877 | 19.81 | 1.68 |
| K3 | 1 | 0.551 0.411 0.127 | 9 | 8.136 | +0.864 | 18.25 | 1.63 |
| K4 | 1 | 0.069 0.167 0.030 | 9 | 8.120 | +0.880 | 20.71 | 1.70 |
| K5 | 1 | 0.106 0.843 0.564 | 9 | 8.135 | +0.865 | 20.51 | 1.70 |
| K6 | 1 | 0.604 0.809 0.310 | 9 | 8.116 | +0.884 | 21.41 | 1.72 |
| K7 | 1 | 0.110 0.237 0.695 | 9 | 8.116 | +0.884 | 20.81 | 1.71 |
| K8 | 1 | 0.600 0.197 0.435 | 9 | 8.128 | +0.872 | 21.61 | 1.73 |
| Cr1 | 1 | 0.547 0.933 0.717 | 14 | 11.879 | +2.121 | 7.63 | 1.22 |
| Cr2 | 1 | 0.081 0.116 0.274 | 14 | 11.894 | +2.106 | 7.59 | 1.22 |
| Cr3 | 1 | 0.033 0.663 0.109 | 14 | 11.893 | +2.107 | 7.50 | 1.21 |
| Cr4 | 1 | 0.633 0.386 0.889 | 14 | 11.889 | +2.111 | 7.53 | 1.22 |
| Pd1 | 1 | 0.868 0.523 0.498 | 18 | 17.277 | +0.723 | 18.32 | 1.64 |
| Pd2 | 1 | 0.368 0.521 0.497 | 18 | 17.315 | +0.685 | 17.04 | 1.60 |
| Pd3 | 1 | 0.551 0.555 0.667 | 18 | 17.143 | +0.857 | 19.99 | 1.68 |
| Pd4 | 1 | 0.164 0.484 0.329 | 18 | 17.149 | +0.851 | 20.06 | 1.69 |
| O1 | 1 | 0.253 0.006 0.214 | 6 | 6.890 | -0.890 | 19.56 | 1.67 |
| O2 | 1 | 0.414 0.002 0.808 | 6 | 6.905 | -0.905 | 19.83 | 1.68 |
| O3 | 1 | 0.451 0.739 0.731 | 6 | 6.963 | -0.963 | 13.97 | 1.49 |
| O4 | 1 | 0.017 0.022 0.390 | 6 | 6.930 | -0.930 | 19.13 | 1.66 |
| O5 | 1 | 0.449 0.039 0.612 | 6 | 6.927 | -0.927 | 17.65 | 1.62 |
| O6 | 1 | 0.823 0.162 0.219 | 6 | 6.942 | -0.942 | 19.46 | 1.67 |
| O7 | 1 | 0.454 0.394 0.794 | 6 | 6.906 | -0.906 | 15.43 | 1.54 |
| O8 | 1 | 0.236 0.644 0.196 | 6 | 6.907 | -0.907 | 14.68 | 1.52 |
| O9 | 1 | 0.919 0.362 0.855 | 6 | 6.924 | -0.924 | 18.87 | 1.65 |
| O10 | 1 | 0.050 0.497 0.063 | 6 | 6.926 | -0.926 | 16.82 | 1.59 |
| O11 | 1 | 0.090 0.825 0.018 | 6 | 6.983 | -0.983 | 18.96 | 1.65 |
| O12 | 1 | 0.600 0.558 0.928 | 6 | 6.930 | -0.930 | 17.28 | 1.60 |
| O13 | 1 | 0.755 0.685 0.154 | 6 | 6.926 | -0.926 | 17.99 | 1.63 |
| O14 | 1 | 0.557 0.230 0.982 | 6 | 6.977 | -0.977 | 18.68 | 1.65 |
| O15 | 1 | 0.124 0.662 0.406 | 6 | 6.887 | -0.887 | 13.40 | 1.47 |
| O16 | 1 | 0.604 0.690 0.526 | 6 | 6.928 | -0.928 | 14.97 | 1.53 |
| O17 | 1 | 0.127 0.355 0.470 | 6 | 6.898 | -0.898 | 14.43 | 1.51 |
| O18 | 1 | 0.615 0.383 0.589 | 6 | 6.885 | -0.885 | 13.78 | 1.49 |
| O19 | 1 | 0.847 0.934 0.719 | 6 | 6.959 | -0.959 | 21.21 | 1.72 |
| O20 | 1 | 0.241 0.287 0.272 | 6 | 6.976 | -0.976 | 14.70 | 1.52 |

For an error bar the charges were found again in r²SCAN with lighter settings: 500 eV, a 3×2×1 mesh, a grid of 72×100×180 points and no rVV10.

```
* Integrated atomic properties
# Integrable properties 1 to 4
# Id   cp   ncp   Name  Z   mult     Volume            Pop             Lap          electrons
  1    1    1      O    8   --   1.31502989E+02  8.80945991E+00  4.20912409E-02  6.88478884E+00
  2    2    2      O    8   --   1.33503550E+02  8.86999035E+00 -4.45216978E-01  6.90113867E+00
  3    3    3      O    8   --   9.37691287E+01  8.90788372E+00  2.69048441E-01  6.95746920E+00
  4    4    4      O    8   --   1.28492628E+02  8.97191712E+00 -8.81131127E-02  6.92491415E+00
  5    5    5      O    8   --   1.18559213E+02  8.97451118E+00  1.34618292E-02  6.92209438E+00
  6    6    6      O    8   --   1.31517246E+02  8.89129090E+00  1.67851402E-01  6.93848614E+00
  7    7    7      O    8   --   1.04201864E+02  8.86855066E+00 -1.79169228E-01  6.90286476E+00
  8    8    8      O    8   --   9.90628464E+01  8.86011362E+00  3.36559851E-02  6.90327527E+00
  9    9    9      O    8   --   1.27429701E+02  9.01713080E+00 -1.99846230E-02  6.91966684E+00
  10   10   10     O    8   --   1.13436944E+02  8.85471849E+00  1.49104100E-01  6.92231647E+00
  11   11   11     O    8   --   1.27583987E+02  8.89517098E+00  1.07335962E+00  6.97844070E+00
  12   12   12     O    8   --   1.16572993E+02  9.01506043E+00 -1.92988973E+00  6.92650395E+00
  13   13   13     O    8   --   1.21618206E+02  8.85119249E+00 -1.55433589E-01  6.92225516E+00
  14   14   14     O    8   --   1.25768920E+02  9.13281156E+00 -8.22768197E-01  6.97263708E+00
  15   15   15     O    8   --   9.00729926E+01  9.07426007E+00  6.41071227E-02  6.88621608E+00
  16   16   16     O    8   --   1.00795099E+02  8.89768145E+00  1.64885567E-01  6.92683554E+00
  17   17   17     O    8   --   9.71965204E+01  8.83182182E+00 -5.39781347E-02  6.89640375E+00
  18   18   18     O    8   --   9.26165104E+01  8.89337906E+00 -4.09078389E-01  6.88324738E+00
  19   19   19     O    8   --   1.43556181E+02  8.89835166E+00 -2.13482556E-01  6.95643822E+00
  20   20   20     O    8   --   9.88105780E+01  8.95632026E+00  2.37247426E-01  6.97038763E+00
  21   21   21     K    19  --   1.45274720E+02  2.24977282E+01  2.65228509E+00  8.11581441E+00
  22   22   22     K    19  --   1.33799028E+02  1.76155399E+01 -2.70188092E-01  8.12166554E+00
  23   23   23     K    19  --   1.23289031E+02  1.85616200E+01 -5.63385585E-01  8.13558772E+00
  24   24   24     K    19  --   1.39622023E+02  1.78956786E+01 -7.26469918E-01  8.11920357E+00
  25   25   25     K    19  --   1.38650436E+02  1.72380935E+01  2.22785947E-02  8.13408500E+00
  26   26   26     K    19  --   1.44516889E+02  1.78819433E+01  1.56431607E-02  8.11473915E+00
  27   27   27     K    19  --   1.40397104E+02  1.85292331E+01 -1.57419122E-01  8.11478112E+00
  28   28   28     K    19  --   1.46315119E+02  1.79478921E+01  7.93286448E-01  8.12682886E+00
  29   29   29     Cr   24  --   5.19900545E+01  2.09824797E+01  1.92012895E-01  1.18968242E+01
  30   30   30     Cr   24  --   5.16690579E+01  2.09880807E+01 -5.23859117E-02  1.19136659E+01
  31   31   31     Cr   24  --   5.10393400E+01  2.08510068E+01  4.18801314E-01  1.19115503E+01
  32   32   32     Cr   24  --   5.12697388E+01  2.07791731E+01  4.44300917E-01  1.19075708E+01
  33   33   33     Pd   46  --   1.24134114E+02  4.30645827E+01 -1.01576892E-01  1.72795099E+01
  34   34   34     Pd   46  --   1.15336261E+02  4.34436810E+01 -5.82790335E-02  1.73170240E+01
  35   35   35     Pd   46  --   1.35076552E+02  4.32017037E+01 -3.71526133E-01  1.71447861E+01
  36   36   36     Pd   46  --   1.35535238E+02  4.32730085E+01 -1.35075936E-01  1.71499830E+01
------------------------------------------------------------------------------------------------
  Sum                            4.12398280E+03  5.83223062E+02 -6.87386259E-12  3.20000000E+02
```

critic2 took 3.2 s, reading the grids included, with 16 threads (Intel(R) Xeon(R) Processor).

Then they were found with those settings in the hybrid HSE06.

```
       N       E                     dE             d eps       ncg     rms          rms(c)
DAV:   1    -0.291838643082E+03   -0.29184E+03   -0.45874E+00  2440   0.244E+01    0.646E+00
DAV:   2    -0.291602968230E+03    0.23567E+00   -0.10243E+00  2900   0.148E+01    0.378E+00
DAV:   3    -0.291679020496E+03   -0.76052E-01   -0.19864E-01  2916   0.379E+00    0.348E+00
DAV:   4    -0.291645304229E+03    0.33716E-01   -0.68790E-02  2280   0.418E+00    0.249E+00
DAV:   5    -0.291648684922E+03   -0.33807E-02   -0.28658E-02  2564   0.148E+00    0.182E+00
DAV:   6    -0.291645566400E+03    0.31185E-02   -0.43605E-03  1496   0.132E+00    0.134E+00
DAV:   7    -0.291644665978E+03    0.90042E-03   -0.26908E-03  1268   0.636E-01    0.990E-01
DAV:   8    -0.291644056663E+03    0.60932E-03   -0.17628E-03  1044   0.502E-01    0.731E-01
DAV:   9    -0.291643728632E+03    0.32803E-03   -0.91834E-04   932   0.467E-01    0.545E-01
DAV:  10    -0.291643581963E+03    0.14667E-03   -0.10634E-03   900   0.302E-01    0.397E-01
DAV:  11    -0.291643511279E+03    0.70685E-04   -0.70825E-04   836   0.367E-01    0.295E-01
DAV:  12    -0.291643484123E+03    0.27155E-04   -0.63053E-04   812   0.265E-01    0.217E-01
DAV:  13    -0.291643484045E+03    0.78166E-07   -0.54286E-04   812   0.302E-01    0.160E-01
DAV:  14    -0.291643495978E+03   -0.11933E-04   -0.48353E-04   800   0.242E-01
   1 F= -.29164350E+03 E0= -.29164350E+03  d E =-.278819E-23
```

```
* Integrated atomic properties
# Integrable properties 1 to 4
# Id   cp   ncp   Name  Z   mult     Volume            Pop             Lap          electrons
  1    1    1      O    8   --   1.31432268E+02  8.81755006E+00  6.43668745E-02  6.89291410E+00
  2    2    2      O    8   --   1.33420479E+02  8.87795506E+00 -4.23631696E-01  6.90970194E+00
  3    3    3      O    8   --   9.39307114E+01  8.92768751E+00  2.87996646E-01  6.97705237E+00
  4    4    4      O    8   --   1.28072928E+02  8.97599279E+00 -9.72568862E-02  6.92901418E+00
  5    5    5      O    8   --   1.18129367E+02  8.97808877E+00 -3.61888127E-02  6.92537398E+00
  6    6    6      O    8   --   1.31585092E+02  8.90153136E+00  1.63138004E-01  6.94887398E+00
  7    7    7      O    8   --   1.04376765E+02  8.88525353E+00 -1.89894950E-01  6.91955864E+00
  8    8    8      O    8   --   9.92003009E+01  8.87594422E+00  3.26494265E-02  6.91937405E+00
  9    9    9      O    8   --   1.27552500E+02  9.02567314E+00 -1.70161547E-02  6.92858804E+00
  10   10   10     O    8   --   1.13404753E+02  8.86269846E+00  1.61921404E-01  6.93080655E+00
  11   11   11     O    8   --   1.27410601E+02  8.90533268E+00  1.08065218E+00  6.98937054E+00
  12   12   12     O    8   --   1.16525300E+02  9.02323123E+00 -1.82131278E+00  6.93531325E+00
  13   13   13     O    8   --   1.21806211E+02  8.85931541E+00 -1.67667442E-01  6.93116960E+00
  14   14   14     O    8   --   1.25546759E+02  9.14296681E+00 -7.98633440E-01  6.98336471E+00
  15   15   15     O    8   --   9.06871678E+01  9.10949059E+00  7.42049891E-02  6.92053866E+00
  16   16   16     O    8   --   1.01490903E+02  8.93118597E+00  1.32389330E-01  6.95910896E+00
  17   17   17     O    8   --   9.79120474E+01  8.86601623E+00 -1.35124537E-02  6.92925468E+00
  18   18   18     O    8   --   9.32878966E+01  8.92988414E+00 -3.52220437E-01  6.91831827E+00
  19   19   19     O    8   --   1.43502910E+02  8.90649860E+00 -2.28416390E-01  6.96487767E+00
  20   20   20     O    8   --   9.89773580E+01  8.97655896E+00  1.73572660E-01  6.99025014E+00
  21   21   21     K    19  --   1.45580794E+02  2.24949480E+01  2.53467444E+00  8.11411928E+00
  22   22   22     K    19  --   1.34001651E+02  1.76121340E+01 -2.69966510E-01  8.11923404E+00
  23   23   23     K    19  --   1.23320453E+02  1.85579382E+01 -5.68449471E-01  8.13272567E+00
  24   24   24     K    19  --   1.39761844E+02  1.78923621E+01 -7.53391347E-01  8.11703864E+00
  25   25   25     K    19  --   1.39036129E+02  1.72330285E+01 -2.49734993E-03  8.12894771E+00
  26   26   26     K    19  --   1.44886380E+02  1.78780764E+01  3.82751514E-02  8.11102457E+00
  27   27   27     K    19  --   1.40729545E+02  1.85255630E+01 -1.73100726E-01  8.11108613E+00
  28   28   28     K    19  --   1.46866787E+02  1.79432371E+01  7.40426436E-01  8.12188363E+00
  29   29   29     Cr   24  --   5.19624683E+01  2.09383220E+01  1.77282397E-01  1.18516755E+01
  30   30   30     Cr   24  --   5.16720723E+01  2.09441211E+01 -4.59091519E-02  1.18697991E+01
  31   31   31     Cr   24  --   5.10190400E+01  2.08066861E+01  4.04390920E-01  1.18672106E+01
  32   32   32     Cr   24  --   5.12463802E+01  2.07356234E+01  4.27639648E-01  1.18631990E+01
  33   33   33     Pd   46  --   1.23022417E+02  4.30324003E+01 -9.89714250E-02  1.72474112E+01
  34   34   34     Pd   46  --   1.14481962E+02  4.34116434E+01 -3.26966065E-04  1.72844780E+01
  35   35   35     Pd   46  --   1.33818914E+02  4.31831980E+01 -3.43704077E-01  1.71260709E+01
  36   36   36     Pd   46  --   1.34323648E+02  4.32542967E+01 -9.15120389E-02  1.71312711E+01
------------------------------------------------------------------------------------------------
  Sum                            4.12398280E+03  5.83222434E+02 -6.43544940E-12  3.19999999E+02
```

The error bar is the root of the sum of the squares of the two changes in each element's mean. It covers the settings and the choice between these two functionals, and not the choice of how to divide space.

| Element | First run (e) | Lighter settings (e) | HSE06 (e) | ± |
| --- | --- | --- | --- | --- |
| K | +0.876 | +0.877 | +0.881 | 0.003 |
| Cr | +2.111 | +2.093 | +2.137 | 0.048 |
| Pd | +0.779 | +0.777 | +0.803 | 0.026 |
| O | -0.929 | -0.925 | -0.940 | 0.016 |

Hirshfeld's rule divides space otherwise. It shares the density at each point among the atoms in proportion to their free, neutral densities, and usually gives smaller charges. Here it was applied to the smooth valence density of the first run.

```
* Integrated atomic properties
# Integrable properties 1 to 4
# Id   cp   ncp   Name  Z   mult     Volume            Pop             Lap          electrons
  1    1    1      O    8   --   7.93879007E+01  8.29489136E+00 -1.45925583E+00  6.31994731E+00
  2    2    2      O    8   --   7.92456458E+01  8.32304705E+00 -1.47670483E+00  6.32927914E+00
  3    3    3      O    8   --   6.31493436E+01  8.38831251E+00 -1.54225455E+00  6.34851439E+00
  4    4    4      O    8   --   7.78607724E+01  8.31047298E+00 -1.47644726E+00  6.34752670E+00
  5    5    5      O    8   --   7.51399483E+01  8.34304920E+00 -1.46743851E+00  6.35327960E+00
  6    6    6      O    8   --   7.79656044E+01  8.33350323E+00 -1.53241707E+00  6.34270852E+00
  7    7    7      O    8   --   6.85668729E+01  8.33467584E+00 -1.47460996E+00  6.31675297E+00
  8    8    8      O    8   --   6.69048010E+01  8.31430333E+00 -1.48320813E+00  6.31460163E+00
  9    9    9      O    8   --   7.67585320E+01  8.30254725E+00 -1.46609640E+00  6.34480029E+00
  10   10   10     O    8   --   7.28443504E+01  8.30469102E+00 -1.57375586E+00  6.32375434E+00
  11   11   11     O    8   --   7.56309986E+01  8.35354523E+00 -1.61749300E+00  6.36053335E+00
  12   12   12     O    8   --   7.38982491E+01  8.37282108E+00 -1.57011851E+00  6.32905403E+00
  13   13   13     O    8   --   7.48403736E+01  8.34755480E+00 -1.47088262E+00  6.34793698E+00
  14   14   14     O    8   --   7.54502246E+01  8.29783951E+00 -1.60387223E+00  6.35728226E+00
  15   15   15     O    8   --   6.52522145E+01  8.34759169E+00 -1.38153727E+00  6.34266980E+00
  16   16   16     O    8   --   6.69933168E+01  8.36523922E+00 -1.45363920E+00  6.35701664E+00
  17   17   17     O    8   --   6.64484703E+01  8.35538248E+00 -1.41149386E+00  6.34233019E+00
  18   18   18     O    8   --   6.56227754E+01  8.35312321E+00 -1.38077019E+00  6.33992941E+00
  19   19   19     O    8   --   8.01721797E+01  8.40029169E+00 -1.54719728E+00  6.35087240E+00
  20   20   20     O    8   --   6.46393410E+01  8.29961287E+00 -1.55097239E+00  6.35262810E+00
  21   21   21     K    19  --   2.09296851E+02  1.84731958E+01  1.77509013E+00  8.63734123E+00
  22   22   22     K    19  --   1.94894904E+02  1.78673058E+01  1.95121018E+00  8.69885616E+00
  23   23   23     K    19  --   1.82375457E+02  1.82634175E+01  2.02562969E+00  8.73083565E+00
  24   24   24     K    19  --   2.03324555E+02  1.86287494E+01  1.79692977E+00  8.64867005E+00
  25   25   25     K    19  --   2.05526391E+02  1.84568315E+01  2.06531052E+00  8.74355327E+00
  26   26   26     K    19  --   2.12283971E+02  1.90087046E+01  2.04740305E+00  8.71760005E+00
  27   27   27     K    19  --   2.13967720E+02  1.85716135E+01  2.09234706E+00  8.72780876E+00
  28   28   28     K    19  --   2.10627079E+02  1.94941605E+01  2.00143243E+00  8.72103163E+00
  29   29   29     Cr   24  --   1.41556366E+02  2.30851367E+01  2.95981340E+00  1.33040813E+01
  30   30   30     Cr   24  --   1.39785304E+02  2.30460591E+01  2.93857398E+00  1.33153985E+01
  31   31   31     Cr   24  --   1.31658451E+02  2.22558744E+01  2.97639051E+00  1.33155204E+01
  32   32   32     Cr   24  --   1.33973601E+02  2.25730780E+01  2.98593395E+00  1.33143397E+01
  33   33   33     Pd   46  --   1.23325727E+02  4.38902100E+01  6.16261186E-01  1.76323568E+01
  34   34   34     Pd   46  --   1.16456213E+02  4.37815996E+01  5.81511943E-01  1.76503403E+01
  35   35   35     Pd   46  --   1.29015609E+02  4.39137839E+01  5.72710536E-01  1.75095853E+01
  36   36   36     Pd   46  --   1.29142687E+02  4.83309472E+01  5.53616617E-01  1.75112665E+01
------------------------------------------------------------------------------------------------
  Sum                            4.12398280E+03  5.86383163E+02  5.10227416E-11  3.20000004E+02
```

critic2 took 19.9 s, reading the grids included, with 16 threads (AMD EPYC).

| Element | Valence | Mean N | Hirshfeld charge (e) | Bader charge (e) |
| --- | --- | --- | --- | --- |
| K | 9 | 8.703 | +0.297 | +0.876 |
| Cr | 14 | 13.312 | +0.688 | +2.111 |
| Pd | 18 | 17.576 | +0.424 | +0.779 |
| O | 6 | 6.341 | -0.341 | -0.929 |

The nominal charges are oxidation states that were assumed with the composition, and not calculated, so they need not be this structure's. Against them the mean Bader charges are K +0.88 for +1 (88%), Cr +2.11 for +6 (35%), Pd +0.78 for +2 (39%) and O -0.93 for -2 (46%).

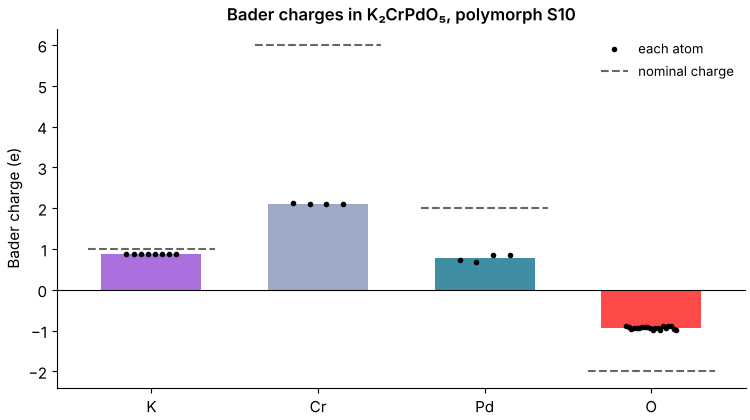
The Bader charge of each atom (dots) and each element's mean (bars), with the assumed nominal charges (dashed).

Neighbours are pairs with no third atom in the sphere that they span, and within 1.2 times either atom's nearest distance, with each distance scaled by the two covalent radii. A contact with under a fifth of the density of the densest one between the same elements is left out, as is one whose line dips twice. Along each pair's straight line the density of all electrons was interpolated, and its least value found. That lies close to the bond critical point of an unbent bond. It is low where closed shells touch, and higher where electrons are shared. Its place divides the distance into two radii.

| Pair | Distance (Å) | In the cell | Least density (e/Å³) | First radius (Å) | Second radius (Å) |
| --- | --- | --- | --- | --- | --- |
| Cr2–O1 | 1.623 | 1 | 1.712 | 0.84 | 0.78 |
| Cr1–O2 | 1.627 | 1 | 1.696 | 0.85 | 0.78 |
| Cr3–O13 | 1.629 | 1 | 1.689 | 0.85 | 0.78 |
| Cr4–O9 | 1.630 | 1 | 1.685 | 0.85 | 0.78 |
| Cr2–O4 | 1.631 | 1 | 1.673 | 0.83 | 0.80 |
| Cr1–O5 | 1.632 | 1 | 1.667 | 0.85 | 0.78 |
| Cr2–O6 | 1.635 | 1 | 1.659 | 0.83 | 0.80 |
| Cr3–O10 | 1.636 | 1 | 1.652 | 0.83 | 0.80 |
| Cr4–O12 | 1.638 | 1 | 1.639 | 0.84 | 0.80 |
| Cr1–O19 | 1.639 | 1 | 1.638 | 0.84 | 0.80 |
| Cr4–O14 | 1.649 | 1 | 1.592 | 0.84 | 0.81 |
| Cr3–O11 | 1.650 | 1 | 1.587 | 0.84 | 0.81 |
| Cr3–O8 | 1.668 | 1 | 1.512 | 0.85 | 0.82 |
| Cr4–O7 | 1.673 | 1 | 1.495 | 0.85 | 0.82 |
| Cr1–O3 | 1.680 | 1 | 1.441 | 0.86 | 0.82 |
| Cr2–O20 | 1.688 | 1 | 1.411 | 0.86 | 0.83 |
| Pd3–O3 | 1.981 | 1 | 0.754 | 1.03 | 0.95 |
| Pd4–O20 | 1.995 | 1 | 0.733 | 1.04 | 0.96 |
| Pd3–O18 | 1.996 | 1 | 0.803 | 1.04 | 0.96 |
| Pd4–O15 | 2.003 | 1 | 0.791 | 1.04 | 0.96 |
| Pd4–O17 | 2.009 | 1 | 0.780 | 1.04 | 0.96 |
| Pd3–O7 | 2.017 | 1 | 0.703 | 1.05 | 0.97 |
| Pd1–O18 | 2.021 | 1 | 0.751 | 1.05 | 0.97 |
| Pd4–O8 | 2.027 | 1 | 0.678 | 1.05 | 0.97 |
| Pd3–O16 | 2.028 | 1 | 0.743 | 1.05 | 0.97 |
| Pd1–O17 | 2.039 | 1 | 0.717 | 1.06 | 0.98 |
| Pd1–O15 | 2.039 | 1 | 0.718 | 1.06 | 0.98 |
| Pd2–O15 | 2.039 | 1 | 0.724 | 1.06 | 0.98 |
| Pd2–O17 | 2.046 | 1 | 0.710 | 1.06 | 0.98 |
| Pd1–O16 | 2.047 | 1 | 0.703 | 1.06 | 0.98 |
| Pd2–O18 | 2.049 | 1 | 0.705 | 1.07 | 0.98 |
| Pd2–O16 | 2.060 | 1 | 0.687 | 1.07 | 0.99 |
| Pd2–Pd3 | 2.685 | 1 | 0.304 | 1.34 | 1.34 |
| Pd2–Pd4 | 2.720 | 1 | 0.287 | 1.36 | 1.36 |
| Pd1–Pd2 | 2.732 | 1 | 0.281 | 1.37 | 1.37 |
| Pd1–Pd2 | 2.733 | 1 | 0.281 | 1.37 | 1.37 |
| Pd1–Pd4 | 2.840 | 1 | 0.241 | 1.42 | 1.42 |
| K2–O3 | 2.585 | 1 | 0.153 | 1.32 | 1.27 |
| K5–O4 | 2.591 | 1 | 0.144 | 1.32 | 1.27 |
| K3–O20 | 2.593 | 1 | 0.150 | 1.32 | 1.27 |
| K8–O5 | 2.598 | 1 | 0.143 | 1.32 | 1.27 |
| K3–O6 | 2.635 | 1 | 0.131 | 1.34 | 1.29 |
| K1–O2 | 2.650 | 1 | 0.131 | 1.35 | 1.30 |
| K6–O13 | 2.673 | 1 | 0.120 | 1.36 | 1.31 |
| K3–O13 | 2.679 | 1 | 0.123 | 1.37 | 1.31 |
| K6–O1 | 2.688 | 1 | 0.118 | 1.37 | 1.32 |
| K1–O11 | 2.689 | 1 | 0.121 | 1.37 | 1.32 |
| K2–O9 | 2.732 | 1 | 0.110 | 1.39 | 1.34 |
| K5–O5 | 2.735 | 1 | 0.109 | 1.39 | 1.34 |
| K4–O9 | 2.736 | 1 | 0.111 | 1.40 | 1.34 |
| K5–O19 | 2.740 | 1 | 0.108 | 1.40 | 1.34 |
| K1–O13 | 2.741 | 1 | 0.111 | 1.40 | 1.34 |
| K3–O12 | 2.743 | 1 | 0.110 | 1.40 | 1.34 |
| K4–O14 | 2.749 | 1 | 0.105 | 1.40 | 1.35 |
| K3–O14 | 2.765 | 1 | 0.105 | 1.41 | 1.35 |
| K7–O2 | 2.777 | 1 | 0.099 | 1.42 | 1.36 |
| K2–O11 | 2.782 | 1 | 0.101 | 1.42 | 1.36 |
| K8–O4 | 2.787 | 1 | 0.100 | 1.42 | 1.37 |
| K7–O9 | 2.788 | 1 | 0.092 | 1.42 | 1.37 |
| K2–O10 | 2.803 | 1 | 0.095 | 1.43 | 1.37 |
| K7–O5 | 2.806 | 1 | 0.094 | 1.43 | 1.37 |
| K1–O14 | 2.812 | 1 | 0.091 | 1.43 | 1.38 |
| K4–O1 | 2.820 | 1 | 0.095 | 1.44 | 1.38 |
| K3–O8 | 2.835 | 1 | 0.089 | 1.45 | 1.39 |
| K4–O6 | 2.865 | 1 | 0.087 | 1.43 | 1.43 |
| K3–O10 | 2.881 | 1 | 0.081 | 1.47 | 1.41 |
| K4–O11 | 2.881 | 1 | 0.078 | 1.47 | 1.41 |
| K7–O19 | 2.885 | 1 | 0.075 | 1.47 | 1.41 |
| K2–O12 | 2.894 | 1 | 0.079 | 1.48 | 1.42 |
| K8–O18 | 2.895 | 1 | 0.075 | 1.48 | 1.42 |
| K7–O7 | 2.898 | 1 | 0.070 | 1.48 | 1.42 |
| K5–O15 | 2.919 | 1 | 0.073 | 1.49 | 1.43 |
| K8–O17 | 2.920 | 1 | 0.074 | 1.49 | 1.43 |
| K6–O16 | 2.922 | 1 | 0.072 | 1.49 | 1.43 |
| K3–O10 | 2.937 | 1 | 0.072 | 1.50 | 1.44 |
| K2–O19 | 2.993 | 1 | 0.060 | 1.53 | 1.47 |
| K2–O12 | 3.000 | 1 | 0.060 | 1.50 | 1.50 |
| K5–O3 | 3.023 | 1 | 0.061 | 1.51 | 1.51 |
| K8–O20 | 3.025 | 1 | 0.059 | 1.51 | 1.51 |
| K5–O16 | 3.033 | 1 | 0.059 | 1.52 | 1.52 |
| K6–O15 | 3.034 | 1 | 0.057 | 1.52 | 1.52 |
| K7–O17 | 3.040 | 1 | 0.055 | 1.55 | 1.49 |
| K5–O16 | 3.177 | 1 | 0.044 | 1.59 | 1.59 |
| K7–O18 | 3.196 | 1 | 0.041 | 1.60 | 1.60 |
| K7–O18 | 3.222 | 1 | 0.038 | 1.61 | 1.61 |
| K8–Pd2 | 3.205 | 1 | 0.079 | 1.51 | 1.70 |
| K5–Pd2 | 3.280 | 1 | 0.070 | 1.54 | 1.74 |
| K5–Pd1 | 3.322 | 1 | 0.064 | 1.53 | 1.79 |
| K6–Pd2 | 3.328 | 1 | 0.063 | 1.53 | 1.80 |
| K8–Pd1 | 3.429 | 1 | 0.054 | 1.58 | 1.85 |
| K6–Pd1 | 3.446 | 1 | 0.052 | 1.59 | 1.86 |
| K7–Pd2 | 3.458 | 1 | 0.050 | 1.59 | 1.87 |
| K8–Pd4 | 3.459 | 1 | 0.052 | 1.59 | 1.87 |
| K7–Pd1 | 3.483 | 1 | 0.048 | 1.60 | 1.88 |
| K5–Pd3 | 3.486 | 1 | 0.049 | 1.60 | 1.88 |
| K1–K4 | 3.626 | 1 | 0.017 | 1.81 | 1.81 |
| K1–K4 | 3.771 | 1 | 0.013 | 1.89 | 1.89 |
| K3–K4 | 3.787 | 1 | 0.017 | 1.89 | 1.89 |
| K3–K4 | 3.862 | 1 | 0.014 | 1.93 | 1.93 |
| K1–K2 | 3.912 | 1 | 0.012 | 1.96 | 1.96 |
| K6–K8 | 3.993 | 1 | 0.007 | 2.00 | 2.00 |

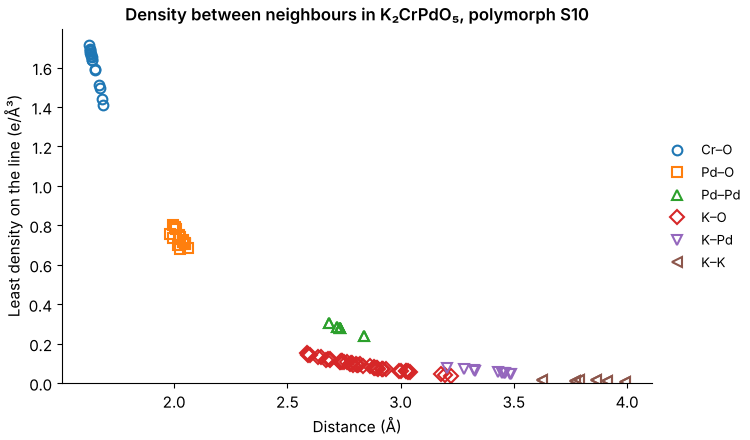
The least electron density on the straight line between each pair of neighbours, against their distance.

This is the density in e/Å³ along the densest contact of each pair of elements, against the share of the way from the first atom to the second.

| Share | Cr–O, 1.62 Å | Pd–O, 2.00 Å | Pd–Pd, 2.69 Å | K–O, 2.59 Å | K–Pd, 3.20 Å | K–K, 3.79 Å |
| --- | --- | --- | --- | --- | --- | --- |
| 0.15 | 25.8 | 31.2 | 15.8 | 5.22 | 4 | 3.17 |
| 0.20 | 15.7 | 14 | 9.16 | 3.65 | 2.43 | 1.46 |
| 0.25 | 11.5 | 9.03 | 4.28 | 2.37 | 1.18 | 0.566 |
| 0.30 | 7.37 | 5.13 | 1.92 | 1.33 | 0.523 | 0.208 |
| 0.35 | 4.49 | 2.75 | 0.924 | 0.697 | 0.231 | 0.0792 |
| 0.40 | 2.83 | 1.54 | 0.509 | 0.364 | 0.116 | 0.035 |
| 0.45 | 2.02 | 1 | 0.347 | 0.208 | 0.0809 | 0.0208 |
| 0.50 | 1.73 | 0.817 | 0.304 | 0.154 | 0.086 | 0.0173 |
| 0.55 | 1.78 | 0.834 | 0.345 | 0.171 | 0.124 | 0.0201 |
| 0.60 | 2.09 | 1.02 | 0.506 | 0.256 | 0.208 | 0.0336 |
| 0.65 | 2.65 | 1.4 | 0.919 | 0.439 | 0.388 | 0.077 |
| 0.70 | 3.48 | 2.03 | 1.91 | 0.806 | 0.825 | 0.204 |
| 0.75 | 4.6 | 3.01 | 4.26 | 1.52 | 1.97 | 0.56 |
| 0.80 | 5.93 | 4.42 | 9.13 | 2.82 | 5.05 | 1.45 |
| 0.85 | 8.19 | 6.21 | 15.7 | 4.94 | 11.6 | 3.15 |

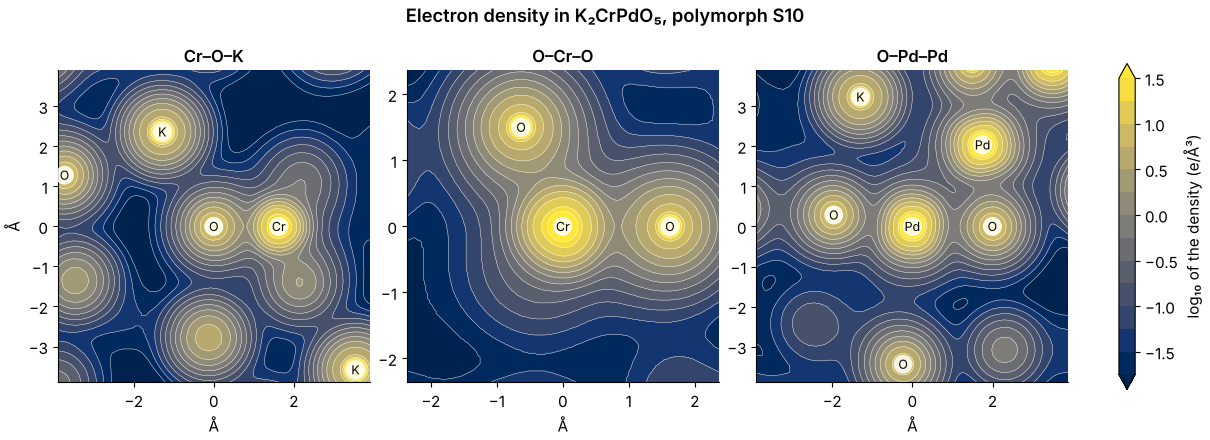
The density of all electrons in planes through Cr–O–K, O–Cr–O and O–Pd–Pd, with contours a quarter of a decade apart. Atoms within 0.35 Å of a plane are labelled.

The electron localisation function, ELF, is near 1 where electrons pair, 0.5 in a uniform gas, and near 0 between closed shells. It was found from the smooth valence orbitals on a grid of 36×50×84 points, so it is only qualitative near a nucleus, and means nothing inside the cores. These are its values along the same lines.

| Share | Cr–O | Pd–O | Pd–Pd | K–O | K–Pd | K–K |
| --- | --- | --- | --- | --- | --- | --- |
| 0.25 | 0.67 | 0.57 | 0.68 | 0.87 | 0.85 | 0.79 |
| 0.30 | 0.65 | 0.49 | 0.55 | 0.85 | 0.74 | 0.53 |
| 0.35 | 0.55 | 0.36 | 0.36 | 0.75 | 0.38 | 0.15 |
| 0.40 | 0.41 | 0.23 | 0.21 | 0.44 | 0.07 | 0.02 |
| 0.45 | 0.31 | 0.17 | 0.13 | 0.12 | 0.03 | 0.01 |
| 0.50 | 0.33 | 0.20 | 0.10 | 0.04 | 0.06 | 0.01 |
| 0.55 | 0.47 | 0.37 | 0.12 | 0.08 | 0.14 | 0.01 |
| 0.60 | 0.65 | 0.61 | 0.20 | 0.34 | 0.24 | 0.02 |
| 0.65 | 0.76 | 0.78 | 0.35 | 0.68 | 0.32 | 0.15 |
| 0.70 | 0.77 | 0.83 | 0.54 | 0.82 | 0.43 | 0.54 |
| 0.75 | 0.72 | 0.81 | 0.67 | 0.87 | 0.57 | 0.79 |

| Pair | Mean ELF where the density is least |
| --- | --- |
| Cr–O | 0.35 |
| Pd–O | 0.22 |
| Pd–Pd | 0.10 |
| K–O | 0.03 |
| K–Pd | 0.02 |
| K–K | 0.00 |

Its maxima above 0.6 that lie over 0.45 Å from every nucleus mark bonding pairs, lone pairs, or the closed outer shell of an anion or a cation. One this close to a heavy atom can lie inside its core. In a void with almost no density the function is unreliable. Those over 0.5 Å beyond the nearest atom's covalent radius aren't listed. This is the highest beside each site.

| Nearest site | ELF | Fractional position | Distance (Å) | Next nearest | Its distance (Å) |
| --- | --- | --- | --- | --- | --- |
| O17 | 0.89 | 0.139 0.280 0.476 | 0.62 | Pd4 | 2.34 |
| O15 | 0.89 | 0.139 0.740 0.393 | 0.64 | O4 | 2.40 |
| O18 | 0.89 | 0.611 0.300 0.607 | 0.68 | O5 | 2.36 |
| O16 | 0.89 | 0.583 0.760 0.512 | 0.58 | Pd2 | 2.40 |
| K8 | 0.88 | 0.667 0.180 0.476 | 0.68 | O5 | 2.27 |
| K1 | 0.88 | 0.472 0.940 0.976 | 0.68 | O2 | 2.30 |
| K6 | 0.88 | 0.583 0.840 0.262 | 0.67 | O1 | 2.27 |
| K5 | 0.88 | 0.194 0.860 0.524 | 0.71 | O4 | 2.28 |
| K3 | 0.88 | 0.556 0.400 0.179 | 0.70 | O20 | 2.19 |
| K2 | 0.88 | 0.139 0.740 0.857 | 0.68 | O3 | 2.37 |
| K7 | 0.88 | 0.083 0.180 0.738 | 0.68 | O2 | 2.40 |
| K4 | 0.88 | 0.111 0.140 0.988 | 0.69 | O9 | 2.54 |
| O7 | 0.87 | 0.389 0.340 0.786 | 0.62 | Cr4 | 2.12 |
| O20 | 0.87 | 0.306 0.320 0.238 | 0.59 | K3 | 2.01 |
| O8 | 0.87 | 0.306 0.700 0.202 | 0.64 | Cr3 | 2.11 |
| O3 | 0.87 | 0.417 0.700 0.774 | 0.63 | Cr1 | 2.05 |
| O1 | 0.87 | 0.306 0.940 0.226 | 0.60 | Cr2 | 2.08 |
| O4 | 0.87 | 0.056 0.960 0.417 | 0.60 | K5 | 2.08 |
| O2 | 0.86 | 0.444 0.020 0.845 | 0.60 | Cr1 | 2.10 |
| O6 | 0.86 | 0.778 0.180 0.179 | 0.61 | Cr2 | 2.16 |
| O5 | 0.86 | 0.500 0.060 0.571 | 0.60 | K8 | 2.02 |
| O19 | 0.86 | 0.917 0.940 0.750 | 0.60 | Cr1 | 2.10 |
| O9 | 0.86 | 0.000 0.400 0.833 | 0.58 | Cr4 | 2.11 |
| O13 | 0.86 | 0.667 0.660 0.179 | 0.59 | Cr3 | 2.17 |
| O10 | 0.86 | 0.000 0.440 0.060 | 0.57 | Cr3 | 2.13 |
| O14 | 0.86 | 0.472 0.220 0.012 | 0.60 | Cr4 | 2.10 |
| O11 | 0.86 | 0.139 0.840 0.976 | 0.61 | Cr3 | 2.14 |
| O12 | 0.86 | 0.639 0.620 0.929 | 0.56 | Cr4 | 2.13 |
| Cr3 | 0.79 | 0.111 0.660 0.095 | 0.46 | O11 | 1.54 |
| Cr1 | 0.78 | 0.556 0.900 0.750 | 0.48 | O2 | 1.47 |
| Cr2 | 0.77 | 0.167 0.100 0.286 | 0.51 | O1 | 1.45 |
| Cr4 | 0.77 | 0.639 0.440 0.869 | 0.47 | O12 | 1.42 |
| Pd3 | 0.73 | 0.556 0.620 0.655 | 0.53 | O3 | 1.67 |
| Pd1 | 0.73 | 0.861 0.460 0.512 | 0.52 | O18 | 1.71 |
| Pd4 | 0.73 | 0.167 0.420 0.345 | 0.53 | O20 | 1.68 |
| Pd2 | 0.73 | 0.361 0.460 0.512 | 0.51 | O17 | 1.76 |

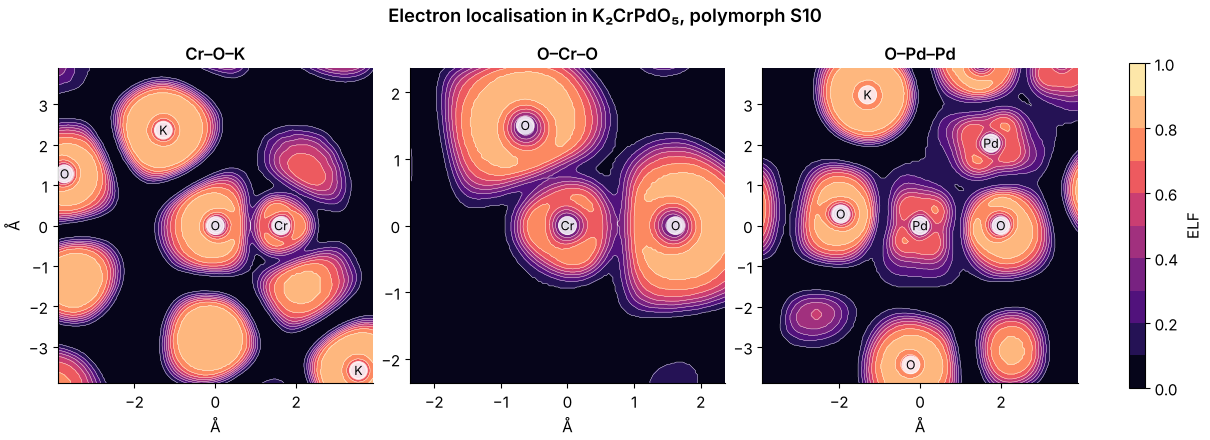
The electron localisation function of the valence electrons in planes through Cr–O–K, O–Cr–O and O–Pd–Pd. Atoms within 0.35 Å of a plane are labelled, and values inside their cores mean nothing. Any specks or ragged edges where the density is low are numerical noise.

VASP averages an electron's electrostatic energy in the smooth density over a small sphere round each nucleus. Between atoms of one element, a lower energy tends to bind the core electrons more tightly. It isn't a core level, which also feels exchange and correlation, and the true shape of the atom's own shells inside its sphere. So calculated core levels can split by more or less. These are VASP's values in eV, with the atoms in order of atomic number.

```
 average (electrostatic) potential at core
       1-121.5245       2-121.4827       3-121.8231       4-121.4727       5-121.3970
       6-121.5052       7-121.9000       8-121.9821       9-121.6440      10-121.6435
      11-121.6832      12-121.5600      13-121.7256      14-121.6328      15-121.4573
      16-121.4675      17-121.5288      18-121.4907      19-121.4243      20-121.7891
      21 -83.1629      22 -82.6514      23 -82.3236      24 -83.0872      25 -82.7287
      26 -82.9155      27 -82.6280      28 -83.0142      29-103.1982      30-103.2213
      31-103.4259      32-103.3661      33 -99.8426      34 -99.8703      35-100.1274
      36-100.1138
```

| Site | Energy at the core (eV) | Below the element's mean (eV) | Madelung potential of the Bader charges (V) | Of the nominal charges (V) |
| --- | --- | --- | --- | --- |
| K1 | -83.163 | +0.35 | -7.69 | -11.10 |
| K2 | -82.651 | -0.16 | -7.68 | -9.35 |
| K3 | -82.324 | -0.49 | -7.98 | -10.05 |
| K4 | -83.087 | +0.27 | -7.66 | -10.80 |
| K5 | -82.729 | -0.09 | -7.71 | -11.59 |
| K6 | -82.915 | +0.10 | -7.82 | -11.39 |
| K7 | -82.628 | -0.19 | -8.28 | -12.15 |
| K8 | -83.014 | +0.20 | -7.42 | -10.94 |
| Cr1 | -103.198 | -0.10 | -24.85 | -62.46 |
| Cr2 | -103.221 | -0.08 | -24.45 | -61.99 |
| Cr3 | -103.426 | +0.12 | -24.03 | -60.63 |
| Cr4 | -103.366 | +0.06 | -24.28 | -60.96 |
| Pd1 | -99.843 | -0.15 | -8.98 | -22.71 |
| Pd2 | -99.870 | -0.12 | -8.35 | -22.17 |
| Pd3 | -100.127 | +0.14 | -10.45 | -21.92 |
| Pd4 | -100.114 | +0.13 | -10.36 | -21.98 |
| O1 | -121.525 | -0.08 | +10.85 | +27.53 |
| O2 | -121.483 | -0.12 | +11.03 | +27.55 |
| O3 | -121.823 | +0.22 | +12.47 | +31.13 |
| O4 | -121.473 | -0.13 | +11.48 | +27.21 |
| O5 | -121.397 | -0.21 | +11.31 | +26.57 |
| O6 | -121.505 | -0.10 | +12.01 | +29.22 |
| O7 | -121.900 | +0.29 | +11.10 | +29.28 |
| O8 | -121.982 | +0.38 | +11.28 | +29.50 |
| O9 | -121.644 | +0.04 | +11.98 | +29.65 |
| O10 | -121.644 | +0.04 | +12.18 | +30.71 |
| O11 | -121.683 | +0.08 | +12.60 | +28.68 |
| O12 | -121.560 | -0.05 | +12.06 | +30.44 |
| O13 | -121.726 | +0.12 | +12.23 | +29.95 |
| O14 | -121.633 | +0.03 | +12.36 | +28.39 |
| O15 | -121.457 | -0.15 | +8.31 | +19.37 |
| O16 | -121.468 | -0.14 | +9.00 | +19.96 |
| O17 | -121.529 | -0.08 | +8.50 | +19.40 |
| O18 | -121.491 | -0.12 | +8.24 | +19.38 |
| O19 | -121.424 | -0.18 | +11.98 | +28.81 |
| O20 | -121.789 | +0.18 | +12.50 | +30.81 |

The Madelung potentials are Ewald sums over point charges at the other nuclei. A higher one binds electrons more tightly, but it leaves out the atom's own charge and the shapes of its neighbours, so it need not follow small shifts. Their energy, E = ½ Σ qV, is -6.93 eV per atom with the Bader charges and -39.28 with the nominal ones.

## Inelastic neutron scattering of polymorph S10

The phonons here are calculated in the learned interatomic potential that was used for the structure search.

A neutron that creates a phonon loses that phonon's energy, so the scattering at each momentum transfer Q maps the spectrum. For one mode of angular frequency ω and eigenvector e, the strength is |Σ b·exp(−Q·U·Q/2)·(Q·e)/√m|²·(n + 1)·ħ/(2ω). Σ runs over the primitive cell's N atoms, b is the natural element's coherent scattering length in pymatgen's table, U the atom's mean square displacement, m its mass and n the mode's occupation. The dynamical matrix is taken at Q with the atoms' positions in its phases, so e already holds the phase factor through which the atoms interfere. S(Q, E) is the sum of the strengths in an energy bin, averaged over the directions of Q, and divided by N and by the bin's width. Modes under 0.1 THz are left out.

### Polymorph S10

The phonons are the learned potential's, from a supercell of 2556 atoms. In each of 40 shells of Q, 0.25 1/Å thick, 100 vectors were drawn at random. The table gives S(Q, E) in thousandths of fm² per meV and atom, averaged over ranges of Q in 1/Å. Empty rows are skipped. Below the optical modes the scattering comes from few of the vectors, and is the least sure. Warming fills the low modes, but its thermal factor also weakens every one-phonon line, so the warm spectrum can lie under the cold one at high energies.

| Energy (meV) | 20 K, Q 0 to 2 | 20 K, Q 2 to 4 | 20 K, Q 4 to 6 | 20 K, Q 6 to 8 | 20 K, Q 8 to 10 | 300 K, Q 2 to 10 |
| --- | --- | --- | --- | --- | --- | --- |
| 0.0 to 2.6 | 8.3 | 79.9 | 189.3 | 286.1 | 365.9 | 472.5 |
| 2.6 to 5.2 | 5.5 | 60.4 | 150.1 | 237.4 | 318.8 | 325.0 |
| 5.2 to 7.8 | 4.6 | 46.1 | 120.4 | 188.8 | 242.5 | 169.1 |
| 7.8 to 10.4 | 3.9 | 37.6 | 98.1 | 153.7 | 211.3 | 103.3 |
| 10.4 to 12.9 | 3.2 | 30.2 | 81.1 | 122.5 | 164.9 | 70.9 |
| 12.9 to 15.5 | 2.8 | 24.9 | 61.9 | 102.7 | 141.8 | 55.5 |
| 15.5 to 18.1 | 3.4 | 25.9 | 65.3 | 107.6 | 138.3 | 50.7 |
| 18.1 to 20.7 | 2.9 | 22.2 | 52.4 | 85.7 | 117.7 | 36.9 |
| 20.7 to 23.3 | 2.2 | 18.1 | 45.1 | 72.8 | 103.2 | 31.6 |
| 23.3 to 25.9 | 1.3 | 8.1 | 19.6 | 33.5 | 44.7 | 12.6 |
| 25.9 to 28.5 | 0.3 | 2.5 | 6.7 | 11.0 | 14.3 | 3.8 |
| 28.5 to 31.1 | 1.0 | 8.3 | 22.1 | 36.7 | 50.6 | 12.4 |
| 31.1 to 33.6 | 0.4 | 2.9 | 6.9 | 12.1 | 19.1 | 4.4 |
| 33.6 to 36.2 | 0.1 | 0.7 | 1.5 | 3.5 | 4.0 | 1.1 |
| 36.2 to 38.8 | 0.1 | 0.6 | 1.0 | 2.5 | 2.9 | 0.9 |
| 38.8 to 41.4 | 0.8 | 4.9 | 11.9 | 18.8 | 26.5 | 3.5 |
| 41.4 to 44.0 | 1.5 | 7.6 | 17.6 | 29.9 | 42.1 | 8.8 |
| 44.0 to 46.6 | 0.9 | 4.8 | 11.6 | 18.4 | 23.4 | 2.6 |
| 46.6 to 49.2 | 3.3 | 18.5 | 47.7 | 77.4 | 106.4 | 23.3 |
| 49.2 to 51.8 | 1.7 | 9.2 | 23.2 | 37.9 | 54.9 | 10.8 |
| 51.8 to 54.3 | 0.3 | 2.6 | 6.9 | 10.6 | 15.5 | 4.2 |
| 54.3 to 56.9 | 0.9 | 5.9 | 16.0 | 27.1 | 41.1 | 9.6 |
| 56.9 to 59.5 | 1.1 | 6.2 | 15.2 | 25.9 | 37.7 | 8.6 |
| 59.5 to 62.1 | 0.6 | 3.6 | 10.0 | 16.6 | 23.1 | 5.4 |
| 62.1 to 64.7 | 0.4 | 2.5 | 6.5 | 11.2 | 16.9 | 4.0 |
| 64.7 to 67.3 | 0.4 | 2.4 | 5.9 | 10.7 | 15.7 | 3.8 |
| 67.3 to 69.9 | 0.1 | 0.7 | 2.0 | 2.9 | 4.8 | 1.2 |
| 69.9 to 72.5 | 0.1 | 0.7 | 1.6 | 3.5 | 5.4 | 1.2 |
| 72.5 to 75.1 | 0.9 | 3.3 | 9.8 | 16.7 | 24.3 | 6.0 |
| 100.9 to 103.5 | 0.1 | 0.7 | 1.5 | 3.1 | 4.2 | 0.6 |
| 103.5 to 106.1 | 0.8 | 3.3 | 7.8 | 13.9 | 20.8 | 3.9 |
| 106.1 to 108.7 | 0.5 | 2.4 | 5.4 | 10.0 | 14.2 | 2.7 |
| 108.7 to 111.3 | 0.3 | 1.8 | 4.0 | 7.6 | 9.8 | 1.8 |
| 111.3 to 113.9 | 0.4 | 2.9 | 6.0 | 11.7 | 14.3 | 2.7 |
| 113.9 to 116.5 | 0.3 | 3.3 | 6.4 | 12.2 | 14.0 | 2.8 |
| 116.5 to 119.1 | 0.2 | 2.3 | 4.4 | 8.4 | 9.7 | 1.6 |
| 119.1 to 121.6 | 0.0 | 0.5 | 0.9 | 1.6 | 1.7 | 0.3 |

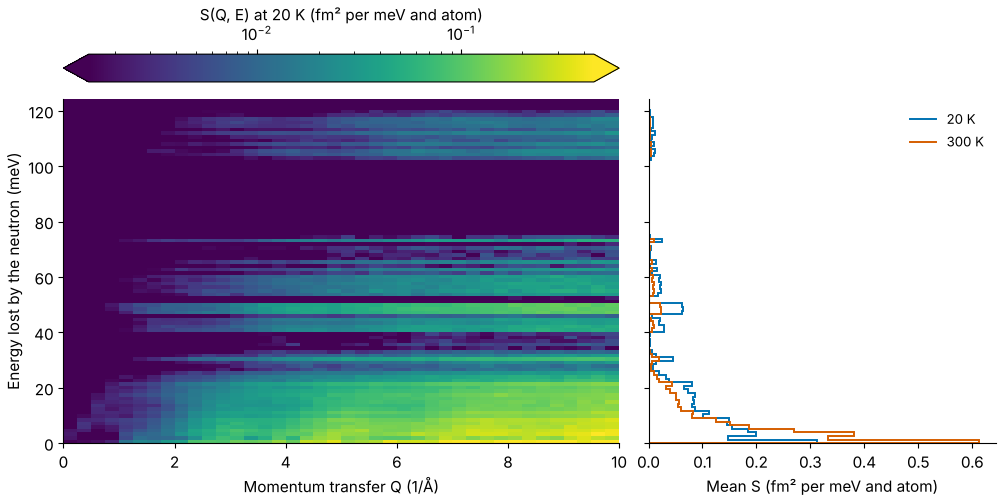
The coherent one-phonon scattering by a powder of S10 at 20 K (left, on a logarithmic scale), and its mean over Q from 2 to 10 1/Å at two temperatures (right). The speckle comes from sampling 100 vectors in each shell of Q.

These are the peaks of the mean spectrum at 20 K. A peak is a bin, 1.29 meV wide, that stands over three combined standard errors above the dip between it and any higher one. The search starts after the first bin that lies wholly above 0.1 THz, and at most the ten highest are listed.

| Energy (meV) | THz | S (fm² per meV and atom) | Standard error of S over ten batches of directions |
| --- | --- | --- | --- |
| 3.2 | 0.78 | 0.1994 | ±0.0033 |
| 11.0 | 2.66 | 0.1129 | ±0.0008 |
| 17.5 | 4.22 | 0.0870 | ±0.0011 |
| 21.4 | 5.16 | 0.0812 | ±0.0008 |
| 30.4 | 7.35 | 0.0445 | ±0.0008 |
| 40.8 | 9.86 | 0.0290 | ±0.0005 |
| 48.5 | 11.73 | 0.0630 | ±0.0009 |
| 55.0 | 13.30 | 0.0241 | ±0.0006 |
| 57.6 | 13.92 | 0.0227 | ±0.0004 |
| 73.1 | 17.68 | 0.0241 | ±0.0009 |

### Limits

As a test, six supercells were drawn from the harmonic phonons' own distribution of displacements, with zero-point motion. This is the rms force that the harmonic constants miss in them, as a share of the whole, at the first of 100, 300 and 600 K where it passes 40%. The test's supercell is smaller than the phonons', and has harmonic constants of its own. A large share need not shift an element's mean frequency much.

| T (K) | All atoms of S10 | O | K | Cr | Pd |
| --- | --- | --- | --- | --- | --- |
| 300 | 46% | 54% | 75% | 29% | 24% |

The bars cover the sampling alone. Incoherent scattering, absorption, scattering by several phonons and the modes' widths are left out, as is which Q and E an instrument can reach. With the force constants interpolated between the supercell's own wave vectors, S10 has imaginary modes down to 0.60i THz, which are left out of any sum that meets them. At q = (1/2, 0, 0) in the conventional cell's reciprocal axes, interpolation gives 0.60i THz, and a supercell that holds that wave vector gives 0.60i THz. So the structure may distort when cold, and values that hang on the lowest modes are unsure. In S10 46% of the rms force at 300 K isn't harmonic, so its values at that temperature and above are rough. No separate long-range electric term is added to the phonons, so the splitting of longitudinal from transverse optical modes is missing at Γ and rough near it.

## Powder patterns and thermal motion of polymorph S10

DFT here is VASP in r²SCAN+rVV10.

The phonons here are calculated in the learned interatomic potential that was used for the structure search.

A powder pattern is how a laboratory would recognise the phase. The lines' places follow from the cell by Bragg's law, λ = 2d sin θ, and their strengths from the structure factor F = Σ f·exp(−2π² g·U·g)·exp(2πi g·r), summed over the atoms. Here g is the reciprocal vector of length 1/d, r an atom's place, U its tensor of mean square displacements, and f its scattering strength. For X-rays f starts at the atomic number and falls with sin θ/λ, and for neutrons it's a fixed length, which doesn't grow with the atomic number. Both come from standard tables for neutral, natural atoms. The wavelength is set to λ = 1.5406 Å (copper Kα₁) throughout.

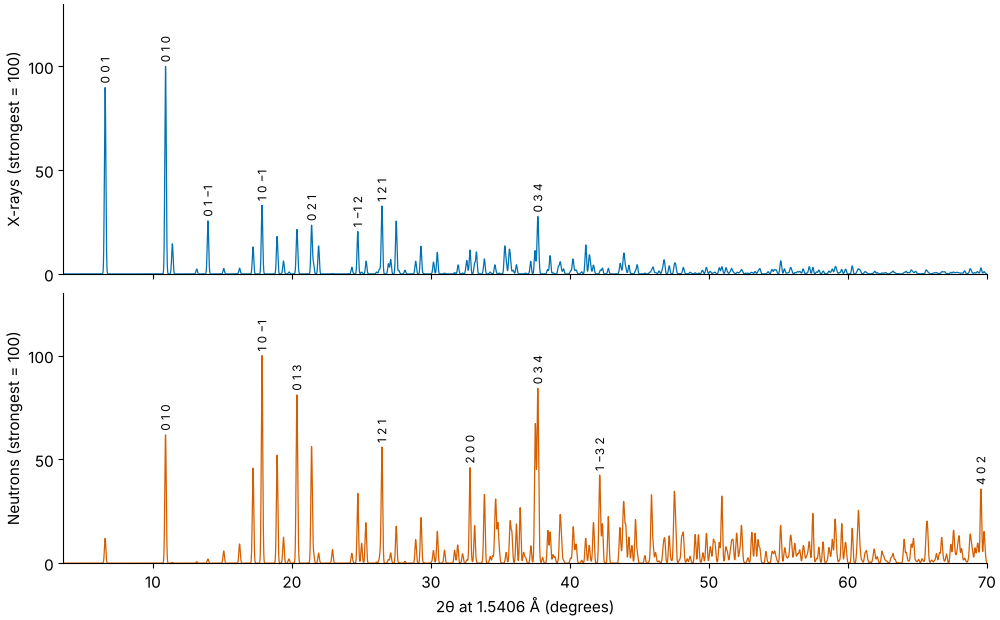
The calculated powder pattern of S10, for X-rays (top) and neutrons (bottom). Lines are given a full width of 0.12°, and some strong peaks are labelled, in the conventional cell of S10, by the reflection that adds the most at their top.

### Polymorph S10

DFT's static cell, in P1, has a = 5.465, b = 8.320 and c = 13.828 Å, with α = 76.9°, β = 86.6° and γ = 88.0°. No thermal expansion could be calculated for it, so that cell is used, and a warm sample's lines would shift.

#### Thermal motion

An atom of mass m has U = Σ E·e·e*/(m·ω²), averaged over the mesh's wave vectors and summed over the branches, where E is a mode's energy with its zero-point part and e the atom's part of its eigenvector. These come from the learned potential's harmonic phonons, on a mesh of 12×8×4. A finite mesh misses a little of the longest waves' motion. At 300 K the distinct sites have the following, in Å², with B = 8π²U for the mean.

| Element and Wyckoff letter | x | y | z | Least U | Middle | Greatest | Mean U | B |
| --- | --- | --- | --- | --- | --- | --- | --- | --- |
| O a | 0.2531 | 0.0056 | 0.2138 | 0.0299 | 0.0646 | 0.1036 | 0.0660 | 5.21 |
| O a | 0.4142 | 0.0023 | 0.8082 | 0.0216 | 0.0375 | 0.0719 | 0.0437 | 3.45 |
| O a | 0.4507 | 0.7391 | 0.7308 | 0.0187 | 0.0229 | 0.0529 | 0.0315 | 2.49 |
| O a | 0.0175 | 0.0217 | 0.3895 | 0.0168 | 0.0637 | 0.6886 | 0.2564 | 20.24 |
| O a | 0.4490 | 0.0388 | 0.6117 | 0.0197 | 0.0370 | 0.0697 | 0.0421 | 3.33 |
| O a | 0.8233 | 0.1622 | 0.2193 | 0.0289 | 0.0934 | 0.5583 | 0.2268 | 17.91 |
| O a | 0.4536 | 0.3935 | 0.7945 | 0.0177 | 0.0209 | 0.0458 | 0.0281 | 2.22 |
| O a | 0.2358 | 0.6435 | 0.1965 | 0.0197 | 0.0260 | 0.0428 | 0.0295 | 2.33 |
| O a | 0.9195 | 0.3619 | 0.8554 | 0.0180 | 0.0376 | 0.0446 | 0.0334 | 2.64 |
| O a | 0.0505 | 0.4970 | 0.0635 | 0.0225 | 0.0266 | 0.0299 | 0.0263 | 2.08 |
| O a | 0.0903 | 0.8253 | 0.0180 | 0.0197 | 0.0327 | 0.0406 | 0.0310 | 2.45 |
| O a | 0.6001 | 0.5581 | 0.9284 | 0.0227 | 0.0259 | 0.0298 | 0.0262 | 2.07 |
| O a | 0.7550 | 0.6846 | 0.1544 | 0.0162 | 0.0353 | 0.0403 | 0.0306 | 2.41 |
| O a | 0.5568 | 0.2302 | 0.9821 | 0.0188 | 0.0310 | 0.0353 | 0.0284 | 2.24 |
| O a | 0.1242 | 0.6619 | 0.4055 | 0.0182 | 0.0203 | 0.0264 | 0.0216 | 1.71 |
| O a | 0.6042 | 0.6903 | 0.5259 | 0.0170 | 0.0204 | 0.0236 | 0.0204 | 1.61 |
| O a | 0.1274 | 0.3554 | 0.4702 | 0.0184 | 0.0213 | 0.0321 | 0.0239 | 1.89 |
| O a | 0.6154 | 0.3825 | 0.5885 | 0.0173 | 0.0198 | 0.0284 | 0.0218 | 1.72 |
| O a | 0.8470 | 0.9343 | 0.7192 | 0.0242 | 0.0486 | 0.1051 | 0.0593 | 4.68 |
| O a | 0.2413 | 0.2874 | 0.2720 | 0.0191 | 0.0391 | 0.1340 | 0.0641 | 5.06 |
| K a | 0.5714 | 0.8896 | 0.9892 | 0.0213 | 0.0369 | 0.0729 | 0.0437 | 3.45 |
| K a | 0.0939 | 0.6624 | 0.8630 | 0.0200 | 0.0350 | 0.0447 | 0.0332 | 2.62 |
| K a | 0.5509 | 0.4111 | 0.1271 | 0.0203 | 0.0324 | 0.0356 | 0.0294 | 2.32 |
| K a | 0.0688 | 0.1668 | 0.0298 | 0.0238 | 0.0352 | 0.0948 | 0.0513 | 4.05 |
| K a | 0.1055 | 0.8427 | 0.5638 | 0.0250 | 0.0447 | 0.0915 | 0.0537 | 4.24 |
| K a | 0.6043 | 0.8092 | 0.3103 | 0.0271 | 0.0399 | 0.4068 | 0.1579 | 12.47 |
| K a | 0.1100 | 0.2367 | 0.6952 | 0.0231 | 0.0313 | 0.0453 | 0.0332 | 2.62 |
| K a | 0.5996 | 0.1974 | 0.4353 | 0.0267 | 0.0470 | 0.1049 | 0.0595 | 4.70 |
| Cr a | 0.5475 | 0.9328 | 0.7170 | 0.0211 | 0.0243 | 0.0269 | 0.0241 | 1.90 |
| Cr a | 0.0812 | 0.1164 | 0.2745 | 0.0168 | 0.0280 | 0.0700 | 0.0383 | 3.02 |
| Cr a | 0.0327 | 0.6625 | 0.1089 | 0.0152 | 0.0184 | 0.0233 | 0.0189 | 1.50 |
| Cr a | 0.6326 | 0.3863 | 0.8895 | 0.0172 | 0.0180 | 0.0221 | 0.0191 | 1.51 |
| Pd a | 0.8679 | 0.5235 | 0.4981 | 0.0144 | 0.0172 | 0.0200 | 0.0172 | 1.36 |
| Pd a | 0.3681 | 0.5215 | 0.4968 | 0.0144 | 0.0200 | 0.0213 | 0.0186 | 1.47 |
| Pd a | 0.5514 | 0.5551 | 0.6669 | 0.0150 | 0.0159 | 0.0217 | 0.0175 | 1.39 |
| Pd a | 0.1638 | 0.4844 | 0.3288 | 0.0157 | 0.0171 | 0.0359 | 0.0229 | 1.81 |

| T (K) | Mean U of O | Mean U of K | Mean U of Cr | Mean U of Pd |
| --- | --- | --- | --- | --- |
| 0 | 0.0054 | 0.0051 | 0.0023 | 0.0016 |
| 100 | 0.0200 | 0.0201 | 0.0088 | 0.0066 |
| 200 | 0.0376 | 0.0388 | 0.0169 | 0.0128 |
| 300 | 0.0556 | 0.0577 | 0.0251 | 0.0191 |
| 400 | 0.0736 | 0.0768 | 0.0333 | 0.0253 |
| 600 | 0.1100 | 0.1150 | 0.0499 | 0.0379 |
| 900 | 0.1646 | 0.1723 | 0.0747 | 0.0569 |

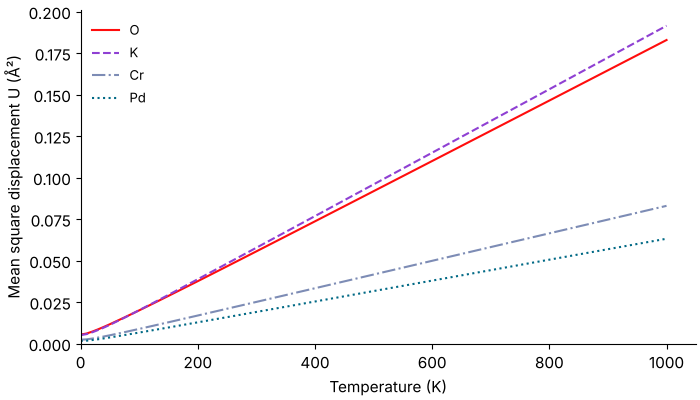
The harmonic mean square displacement along one direction in S10, averaged over directions and over each element's atoms. What remains at 0 K is zero-point motion.

#### The strongest X-ray line, worked through

For 0 1 0, d = 8.1013 Å, so 2θ = 10.91° and sin θ/λ = 0.0617 per Å. Each element's sum is over its atoms in the calculated cell of 36, and holds their phases and thermal factors.

| Element | f (electrons) | Sum, real part | Imaginary part |
| --- | --- | --- | --- |
| O | 7.70 | −0.982 | −0.051 |
| K | 17.87 | 1.201 | 0.092 |
| Cr | 23.02 | 0.376 | 0.061 |
| Pd | 44.85 | −3.890 | −0.521 |

Adding f times each sum gives |F| = 153.3 electrons. The line's strength is |F|² times the number of equivalent reflections, 2, times the Lorentz and polarisation factor (1 + cos²2θ)/(sin²θ·cos θ) = 218.2. Neutrons have the same form without the factor 1 + cos²2θ.

#### Lines

From 2θ = 3.1° to 70°, 380 distinct reflections reach 1% of the strongest for X-rays or for neutrons. These are the 150 strongest. Reflections that overlap are listed apart.

| h k l | d (Å) | 2θ (°) | Equivalents | X-ray F (electrons) | X-ray strength (strongest = 100) | Neutron F (fm) | Neutron strength (strongest = 100) |
| --- | --- | --- | --- | --- | --- | --- | --- |
| 0 0 1 | 13.4497 | 6.57 | 2 | 87.1 | 89.7 | 6.1 | 12.0 |
| 0 1 0 | 8.1013 | 10.91 | 2 | 153.3 | 100.0 | 23.1 | 61.9 |
| 0 1 1 | 7.7540 | 11.40 | 2 | 61.0 | 14.5 | 1.7 | 0.3 |
| 0 1 −1 | 6.3376 | 13.96 | 2 | 99.6 | 25.6 | 5.2 | 2.0 |
| 0 1 2 | 5.8638 | 15.10 | 2 | 34.4 | 2.6 | 9.8 | 5.9 |
| 1 0 0 | 5.4537 | 16.24 | 2 | 38.3 | 2.8 | 13.2 | 9.2 |
| 1 0 1 | 5.1492 | 17.21 | 2 | 87.9 | 13.0 | 31.2 | 45.8 |
| 1 0 −1 | 4.9639 | 17.85 | 2 | 145.5 | 33.1 | 47.7 | 100.0 |
| 0 1 −2 | 4.6822 | 18.94 | 2 | 114.2 | 18.0 | 36.5 | 52.0 |
| 1 1 1 | 4.5726 | 19.40 | 2 | 68.2 | 6.1 | 18.1 | 12.2 |
| 0 1 3 | 4.3606 | 20.35 | 2 | 93.2 | 10.4 | 39.6 | 53.2 |
| −1 1 1 | 4.3570 | 20.37 | 2 | 78.2 | 7.3 | 22.2 | 16.8 |
| 1 0 2 | 4.3492 | 20.40 | 2 | 68.9 | 5.6 | 22.8 | 17.7 |
| 1 −1 1 | 4.1495 | 21.40 | 2 | 24.9 | 0.7 | 14.2 | 6.2 |
| 0 2 1 | 4.1448 | 21.42 | 2 | 145.4 | 22.7 | 40.4 | 50.4 |
| 0 2 0 | 4.0507 | 21.93 | 2 | 114.8 | 13.5 | 12.9 | 4.9 |
| 1 −1 2 | 3.5954 | 24.74 | 2 | 142.3 | 16.1 | 34.8 | 28.2 |
| 0 1 −3 | 3.5947 | 24.75 | 2 | 74.4 | 4.4 | 15.3 | 5.5 |
| 1 0 3 | 3.5562 | 25.02 | 2 | 33.7 | 0.9 | 20.5 | 9.5 |
| 1 1 3 | 3.5154 | 25.32 | 2 | 6.7 | 0.0 | 26.4 | 15.6 |
| 1 1 −2 | 3.5112 | 25.35 | 2 | 90.3 | 6.1 | 14.3 | 4.5 |
| 1 2 1 | 3.3631 | 26.48 | 2 | 212.8 | 31.2 | 49.0 | 49.2 |
| 0 0 4 | 3.3624 | 26.49 | 2 | 46.9 | 1.5 | 17.7 | 6.4 |
| −1 1 3 | 3.3058 | 26.95 | 2 | 86.1 | 4.9 | 9.4 | 1.8 |
| 1 2 0 | 3.2865 | 27.11 | 2 | 102.9 | 6.9 | 15.9 | 4.9 |
| −1 2 1 | 3.2402 | 27.51 | 2 | 167.4 | 17.8 | 20.0 | 7.6 |
| 1 2 2 | 3.2393 | 27.51 | 2 | 110.3 | 7.7 | 23.2 | 10.2 |
| −1 2 2 | 3.0861 | 28.91 | 2 | 103.8 | 6.1 | 25.6 | 11.3 |
| 1 −1 3 | 3.0471 | 29.29 | 2 | 148.6 | 12.3 | 29.3 | 14.5 |
| 1 2 −1 | 3.0456 | 29.30 | 2 | 45.6 | 1.2 | 21.3 | 7.7 |
| 1 1 −3 | 2.9576 | 30.19 | 2 | 104.1 | 5.6 | 18.3 | 5.3 |
| 1 0 4 | 2.9319 | 30.46 | 2 | 123.4 | 7.8 | 27.3 | 11.7 |
| 0 1 −4 | 2.8841 | 30.98 | 2 | 28.1 | 0.4 | 20.3 | 6.3 |
| −1 2 3 | 2.8193 | 31.71 | 2 | 37.3 | 0.7 | 20.6 | 6.2 |
| −1 1 4 | 2.8005 | 31.93 | 2 | 39.3 | 0.7 | 24.4 | 8.5 |
| 0 3 2 | 2.7273 | 32.81 | 2 | 29.8 | 0.4 | 28.4 | 11.0 |
| 2 0 0 | 2.7269 | 32.82 | 2 | 157.4 | 10.8 | 49.3 | 33.1 |
| 0 3 0 | 2.7004 | 33.15 | 2 | 107.7 | 4.9 | 15.2 | 3.1 |
| 2 0 1 | 2.7003 | 33.15 | 2 | 17.9 | 0.1 | 33.4 | 15.0 |
| 0 0 5 | 2.6899 | 33.28 | 2 | 157.2 | 10.4 | 5.7 | 0.4 |
| 2 0 −1 | 2.6455 | 33.86 | 2 | 131.0 | 7.0 | 50.3 | 32.5 |
| 1 −1 4 | 2.5898 | 34.61 | 2 | 103.8 | 4.2 | 32.8 | 13.3 |
| 0 3 3 | 2.5847 | 34.68 | 2 | 37.7 | 0.5 | 44.6 | 24.5 |
| 2 0 2 | 2.5746 | 34.82 | 2 | 20.2 | 0.2 | 38.6 | 18.2 |
| 2 −1 0 | 2.5674 | 34.92 | 2 | 30.4 | 0.4 | 21.9 | 5.8 |
| 0 3 −1 | 2.5395 | 35.31 | 2 | 184.9 | 12.7 | 4.2 | 0.2 |
| 0 2 5 | 2.5172 | 35.64 | 2 | 156.6 | 8.9 | 10.0 | 1.2 |
| 1 1 5 | 2.5139 | 35.69 | 2 | 37.0 | 0.5 | 27.6 | 8.9 |
| 1 1 −4 | 2.5112 | 35.73 | 2 | 122.7 | 5.4 | 25.4 | 7.6 |
| 1 3 1 | 2.5041 | 35.83 | 2 | 36.0 | 0.5 | 34.3 | 13.7 |
| 1 3 2 | 2.4828 | 36.15 | 2 | 10.6 | 0.0 | 25.1 | 7.2 |
| 2 0 −2 | 2.4820 | 36.16 | 2 | 112.0 | 4.4 | 32.2 | 11.8 |
| 1 0 5 | 2.4644 | 36.43 | 2 | 13.7 | 0.1 | 48.7 | 26.7 |
| 1 −2 3 | 2.4485 | 36.67 | 2 | 12.7 | 0.1 | 21.3 | 5.0 |
| −2 1 2 | 2.4162 | 37.18 | 2 | 134.9 | 6.0 | 9.5 | 1.0 |
| 1 2 −3 | 2.4152 | 37.20 | 2 | 14.6 | 0.1 | 26.1 | 7.4 |
| 0 1 −5 | 2.3966 | 37.50 | 2 | 180.6 | 10.6 | 61.5 | 40.4 |
| −1 1 5 | 2.3935 | 37.55 | 2 | 19.9 | 0.1 | 56.3 | 33.7 |
| 2 0 3 | 2.3861 | 37.67 | 2 | 189.3 | 11.5 | 57.7 | 35.3 |
| 0 3 4 | 2.3837 | 37.71 | 2 | 211.2 | 14.3 | 67.4 | 48.0 |
| 2 1 3 | 2.3803 | 37.76 | 2 | 122.5 | 4.8 | 35.0 | 12.9 |
| 0 2 −4 | 2.3411 | 38.42 | 2 | 4.7 | 0.0 | 38.5 | 15.1 |
| 2 1 −2 | 2.3322 | 38.57 | 2 | 127.0 | 4.9 | 26.5 | 7.1 |
| 0 3 −2 | 2.3310 | 38.59 | 2 | 115.5 | 4.1 | 28.3 | 8.1 |
| −1 3 3 | 2.2906 | 39.30 | 2 | 133.0 | 5.2 | 43.8 | 18.9 |
| 2 2 0 | 2.2854 | 39.40 | 2 | 41.2 | 0.5 | 29.4 | 8.4 |
| −2 2 1 | 2.2387 | 40.25 | 2 | 104.9 | 3.1 | 37.9 | 13.5 |
| 1 −1 5 | 2.2275 | 40.46 | 2 | 77.0 | 1.6 | 29.0 | 7.8 |
| 2 1 4 | 2.1917 | 41.15 | 2 | 189.2 | 9.5 | 29.7 | 8.0 |
| −2 2 2 | 2.1785 | 41.41 | 2 | 141.5 | 5.2 | 22.8 | 4.6 |
| 0 3 5 | 2.1650 | 41.68 | 2 | 96.3 | 2.4 | 27.8 | 6.8 |
| 1 1 6 | 2.1643 | 41.70 | 2 | 59.1 | 0.9 | 32.5 | 9.3 |
| 1 1 −5 | 2.1622 | 41.74 | 2 | 75.2 | 1.4 | 24.3 | 5.2 |
| 1 3 −2 | 2.1440 | 42.11 | 2 | 18.5 | 0.1 | 31.2 | 8.5 |
| 1 −3 2 | 2.1429 | 42.13 | 2 | 7.0 | 0.0 | 52.0 | 23.4 |
| −1 3 4 | 2.1402 | 42.19 | 2 | 50.8 | 0.6 | 45.5 | 17.9 |
| 1 2 −4 | 2.1328 | 42.34 | 2 | 105.9 | 2.8 | 46.8 | 18.8 |
| 1 0 6 | 2.1127 | 42.77 | 2 | 46.7 | 0.5 | 28.8 | 7.0 |
| 0 3 −3 | 2.1125 | 42.77 | 2 | 95.5 | 2.2 | 42.8 | 15.5 |
| 2 −2 2 | 2.0748 | 43.59 | 2 | 78.2 | 1.4 | 41.3 | 13.9 |
| 2 0 −4 | 2.0655 | 43.79 | 2 | 71.1 | 1.2 | 26.2 | 5.6 |
| −2 1 4 | 2.0624 | 43.86 | 2 | 135.8 | 4.2 | 51.4 | 21.3 |
| 2 2 −2 | 2.0591 | 43.94 | 2 | 129.0 | 3.8 | 36.7 | 10.8 |
| 1 3 5 | 2.0549 | 44.03 | 2 | 100.5 | 2.3 | 44.9 | 16.2 |
| 0 1 −6 | 2.0453 | 44.25 | 2 | 136.7 | 4.2 | 39.6 | 12.5 |
| 1 0 −6 | 2.0360 | 44.46 | 2 | 19.8 | 0.1 | 32.6 | 8.4 |
| 0 4 3 | 2.0247 | 44.72 | 2 | 75.1 | 1.2 | 50.3 | 19.8 |
| 2 −1 4 | 2.0194 | 44.85 | 2 | 141.8 | 4.4 | 24.7 | 4.8 |
| 2 3 1 | 1.9767 | 45.87 | 2 | 78.0 | 1.3 | 65.6 | 32.1 |
| 1 −1 6 | 1.9424 | 46.73 | 2 | 84.8 | 1.4 | 30.5 | 6.7 |
| −2 2 4 | 1.9380 | 46.84 | 2 | 30.6 | 0.2 | 31.7 | 7.2 |
| 2 3 3 | 1.9259 | 47.15 | 2 | 135.4 | 3.6 | 39.6 | 11.1 |
| −1 4 2 | 1.9129 | 47.49 | 2 | 44.0 | 0.4 | 45.9 | 14.8 |
| 1 4 0 | 1.9124 | 47.51 | 2 | 10.2 | 0.0 | 27.2 | 5.2 |
| −2 3 1 | 1.9119 | 47.52 | 2 | 124.7 | 3.0 | 29.7 | 6.2 |
| 0 2 7 | 1.9105 | 47.56 | 2 | 72.0 | 1.0 | 35.1 | 8.7 |
| 2 2 −3 | 1.9083 | 47.62 | 2 | 134.8 | 3.5 | 42.1 | 12.4 |
| 1 2 −5 | 1.8922 | 48.04 | 2 | 24.9 | 0.1 | 40.1 | 11.1 |
| −2 3 2 | 1.8877 | 48.17 | 2 | 123.0 | 2.8 | 42.1 | 12.2 |
| 1 4 4 | 1.8569 | 49.02 | 2 | 55.0 | 0.5 | 45.4 | 13.8 |
| 2 −3 1 | 1.8486 | 49.25 | 2 | 27.5 | 0.1 | 44.0 | 12.8 |
| 2 −1 5 | 1.8373 | 49.57 | 2 | 64.5 | 0.7 | 27.1 | 4.8 |
| −2 3 3 | 1.8296 | 49.80 | 2 | 91.7 | 1.4 | 31.2 | 6.3 |
| 0 4 5 | 1.8278 | 49.85 | 2 | 103.5 | 1.8 | 37.4 | 9.1 |
| 2 1 6 | 1.8115 | 50.33 | 2 | 52.2 | 0.5 | 40.5 | 10.5 |
| 1 −3 4 | 1.8077 | 50.44 | 2 | 70.0 | 0.8 | 37.2 | 8.8 |
| −1 4 4 | 1.7977 | 50.74 | 2 | 44.3 | 0.3 | 29.3 | 5.4 |
| 1 3 −4 | 1.7916 | 50.93 | 2 | 136.3 | 3.0 | 67.9 | 28.9 |
| −1 2 7 | 1.7689 | 51.63 | 2 | 121.7 | 2.3 | 35.3 | 7.6 |
| 2 1 −5 | 1.7652 | 51.75 | 2 | 60.5 | 0.6 | 32.6 | 6.5 |
| 2 2 6 | 1.7577 | 51.98 | 2 | 32.8 | 0.2 | 43.4 | 11.4 |
| 2 2 −4 | 1.7556 | 52.05 | 2 | 71.2 | 0.8 | 31.2 | 5.9 |
| −2 3 4 | 1.7464 | 52.35 | 2 | 92.2 | 1.3 | 50.6 | 15.3 |
| 1 −2 6 | 1.7237 | 53.09 | 2 | 47.4 | 0.3 | 46.0 | 12.4 |
| 3 0 3 | 1.7164 | 53.33 | 2 | 72.8 | 0.8 | 43.3 | 10.9 |
| 1 3 7 | 1.7104 | 53.53 | 2 | 78.2 | 0.9 | 42.6 | 10.5 |
| 0 2 8 | 1.6937 | 54.11 | 2 | 8.8 | 0.0 | 31.3 | 5.6 |
| 2 3 −3 | 1.6639 | 55.16 | 2 | 187.1 | 4.8 | 51.8 | 14.8 |
| 3 0 4 | 1.6355 | 56.20 | 2 | 70.8 | 0.7 | 37.0 | 7.3 |
| −2 4 1 | 1.6264 | 56.54 | 2 | 89.7 | 1.0 | 33.1 | 5.8 |
| 0 5 4 | 1.6081 | 57.24 | 2 | 140.0 | 2.5 | 36.0 | 6.7 |
| 0 2 −7 | 1.6019 | 57.48 | 2 | 145.1 | 2.6 | 62.2 | 19.9 |
| −2 4 3 | 1.5912 | 57.91 | 2 | 117.2 | 1.7 | 33.7 | 5.8 |
| 0 4 7 | 1.5832 | 58.23 | 2 | 85.3 | 0.9 | 40.7 | 8.4 |
| 2 −3 4 | 1.5730 | 58.64 | 2 | 106.7 | 1.3 | 36.6 | 6.7 |
| 0 5 −1 | 1.5673 | 58.88 | 2 | 117.1 | 1.6 | 42.5 | 9.0 |
| 1 5 0 | 1.5625 | 59.07 | 2 | 86.9 | 0.9 | 43.0 | 9.1 |
| 1 5 4 | 1.5624 | 59.08 | 2 | 104.6 | 1.3 | 39.0 | 7.5 |
| 0 5 5 | 1.5508 | 59.57 | 2 | 130.1 | 1.9 | 60.7 | 18.0 |
| 1 4 7 | 1.5457 | 59.78 | 2 | 89.0 | 0.9 | 34.1 | 5.7 |
| 1 −1 8 | 1.5335 | 60.31 | 2 | 116.1 | 1.5 | 43.4 | 9.0 |
| 2 0 −7 | 1.5331 | 60.32 | 2 | 138.6 | 2.1 | 36.2 | 6.3 |
| −1 5 4 | 1.5232 | 60.76 | 2 | 86.6 | 0.8 | 37.0 | 6.5 |
| 2 −1 7 | 1.5224 | 60.79 | 2 | 60.7 | 0.4 | 38.9 | 7.2 |
| −2 2 7 | 1.5206 | 60.87 | 2 | 103.3 | 1.2 | 32.0 | 4.8 |
| 1 −3 6 | 1.5101 | 61.34 | 2 | 75.9 | 0.6 | 34.1 | 5.4 |
| −3 3 3 | 1.4523 | 64.06 | 2 | 87.3 | 0.7 | 39.4 | 6.8 |
| 2 5 2 | 1.4426 | 64.55 | 2 | 106.6 | 1.1 | 34.8 | 5.3 |
| −1 2 9 | 1.4391 | 64.72 | 2 | 75.6 | 0.5 | 49.9 | 10.8 |
| −2 1 8 | 1.4208 | 65.66 | 2 | 80.2 | 0.6 | 40.7 | 7.0 |
| 3 2 −4 | 1.4195 | 65.73 | 2 | 85.7 | 0.7 | 59.0 | 14.7 |
| −2 2 8 | 1.4003 | 66.75 | 2 | 105.2 | 1.0 | 53.4 | 11.8 |
| 3 −1 6 | 1.3883 | 67.40 | 2 | 93.7 | 0.8 | 37.5 | 5.7 |
| 1 −1 9 | 1.3842 | 67.63 | 2 | 52.7 | 0.2 | 41.1 | 6.9 |
| 4 0 1 | 1.3637 | 68.79 | 2 | 87.2 | 0.6 | 36.9 | 5.4 |
| 4 0 0 | 1.3634 | 68.80 | 2 | 107.4 | 1.0 | 39.0 | 6.0 |
| 2 2 9 | 1.3620 | 68.88 | 2 | 111.9 | 1.0 | 39.2 | 6.1 |
| 0 6 0 | 1.3502 | 69.57 | 2 | 80.5 | 0.5 | 48.4 | 9.2 |
| 4 0 2 | 1.3501 | 69.57 | 2 | 130.6 | 1.4 | 68.2 | 18.2 |
| 4 1 2 | 1.3465 | 69.79 | 2 | 102.3 | 0.9 | 52.3 | 10.7 |

### Limits

As a test, six supercells were drawn from the harmonic phonons' own distribution of displacements, with zero-point motion. This is the rms force that the harmonic constants miss in them, as a share of the whole, at the first of 100, 300 and 600 K where it passes 40%. The test's supercell is smaller than the phonons', and has harmonic constants of its own. A large share need not shift an element's mean frequency much.

| T (K) | All atoms of S10 | O | K | Cr | Pd |
| --- | --- | --- | --- | --- | --- |
| 300 | 46% | 54% | 75% | 29% | 24% |

Texture, absorption, anomalous scattering and diffuse scattering are left out. No thermal expansion could be calculated for S10, so its cell is the static one, and a warm sample's lines would shift. With the force constants interpolated between the supercell's own wave vectors, S10 has imaginary modes down to 0.60i THz, which are left out of any sum that meets them. At q = (1/2, 0, 0) in the conventional cell's reciprocal axes, interpolation gives 0.60i THz, and a supercell that holds that wave vector gives 0.60i THz. So the structure may distort when cold, and values that hang on the lowest modes are unsure. In S10 46% of the rms force at 300 K isn't harmonic, so its values at that temperature and above are rough. No separate long-range electric term is added to the phonons, so the splitting of longitudinal from transverse optical modes is missing at Γ and rough near it.

## Local structure and the atoms' vibrations of polymorph S10

The phonons here are calculated in the learned interatomic potential that was used for the structure search.

Total scattering and X-ray absorption fine structure see distances between atoms, blurred by vibration. Neighbours tend to move together, so the blur is less than their separate motions would give. For two atoms joined by the unit vector d, the mean square relative displacement is σ² = d·U₁·d + d·U₂·d − 2⟨(d·u₁)(d·u₂)⟩, where U is an atom's own mean square displacement and the last term is summed over all the phonons with their phases.

### Polymorph S10

The phonons are the learned potential's, from a supercell of 2556 atoms and a mesh of 12×8×4 wave vectors. Distances are those of its static structure, with no thermal expansion.

#### Near contacts

Each row is a set of contacts that symmetry makes equal, in the first shell of its two elements. Two elements are listed if their shortest distance is within 1.25 times the larger of their nearest-neighbour distances. A shell ends at the widest gap in their distances that begins within 1.35 times the shortest. σ² is in Å². The last column is the share of the two atoms' separate motion at 300 K that their moving together removes.

| Pair | Length (Å) | In the primitive cell | σ² at 20 K | σ² at 100 K | σ² at 200 K | σ² at 300 K | σ² at 450 K | σ² at 600 K | Correlation |
| --- | --- | --- | --- | --- | --- | --- | --- | --- | --- |
| K–O | 2.576 | 1 | 0.0051 | 0.0060 | 0.0084 | 0.0113 | 0.0160 | 0.0209 | 74% |
| K–O | 2.589 | 1 | 0.0058 | 0.0092 | 0.0149 | 0.0211 | 0.0307 | 0.0405 | 71% |
| K–O | 2.601 | 1 | 0.0055 | 0.0072 | 0.0111 | 0.0155 | 0.0223 | 0.0294 | 77% |
| K–O | 2.605 | 1 | 0.0057 | 0.0092 | 0.0152 | 0.0217 | 0.0317 | 0.0418 | 90% |
| K–O | 2.634 | 1 | 0.0064 | 0.0109 | 0.0185 | 0.0265 | 0.0389 | 0.0515 | 73% |
| K–O | 2.639 | 1 | 0.0061 | 0.0076 | 0.0114 | 0.0159 | 0.0229 | 0.0301 | 79% |
| K–O | 2.690 | 1 | 0.0070 | 0.0086 | 0.0130 | 0.0182 | 0.0264 | 0.0347 | 74% |
| K–O | 2.693 | 1 | 0.0068 | 0.0087 | 0.0133 | 0.0186 | 0.0270 | 0.0356 | 71% |
| K–O | 2.694 | 1 | 0.0079 | 0.0136 | 0.0232 | 0.0335 | 0.0494 | 0.0654 | 86% |
| K–O | 2.704 | 1 | 0.0070 | 0.0098 | 0.0157 | 0.0223 | 0.0326 | 0.0430 | 67% |
| K–O | 2.737 | 1 | 0.0080 | 0.0112 | 0.0181 | 0.0258 | 0.0377 | 0.0498 | 68% |
| K–O | 2.738 | 1 | 0.0074 | 0.0102 | 0.0163 | 0.0232 | 0.0339 | 0.0448 | 68% |
| K–O | 2.741 | 1 | 0.0078 | 0.0104 | 0.0165 | 0.0233 | 0.0340 | 0.0449 | 65% |
| K–O | 2.743 | 1 | 0.0078 | 0.0106 | 0.0169 | 0.0240 | 0.0350 | 0.0462 | 70% |
| K–O | 2.743 | 1 | 0.0072 | 0.0096 | 0.0150 | 0.0211 | 0.0307 | 0.0404 | 59% |
| K–O | 2.748 | 1 | 0.0081 | 0.0117 | 0.0193 | 0.0276 | 0.0404 | 0.0534 | 75% |
| K–O | 2.751 | 1 | 0.0081 | 0.0107 | 0.0170 | 0.0242 | 0.0353 | 0.0467 | 71% |
| K–O | 2.773 | 1 | 0.0116 | 0.0272 | 0.0501 | 0.0737 | 0.1097 | 0.1457 | 69% |
| K–O | 2.774 | 1 | 0.0082 | 0.0123 | 0.0203 | 0.0292 | 0.0428 | 0.0566 | 56% |
| K–O | 2.788 | 1 | 0.0080 | 0.0111 | 0.0179 | 0.0255 | 0.0373 | 0.0492 | 50% |
| K–O | 2.803 | 1 | 0.0085 | 0.0137 | 0.0236 | 0.0341 | 0.0503 | 0.0666 | 51% |
| K–O | 2.810 | 1 | 0.0080 | 0.0110 | 0.0176 | 0.0251 | 0.0366 | 0.0484 | 54% |
| K–O | 2.813 | 1 | 0.0230 | 0.0798 | 0.1551 | 0.2313 | 0.3461 | 0.4610 | 60% |
| K–O | 2.824 | 1 | 0.0099 | 0.0162 | 0.0279 | 0.0405 | 0.0598 | 0.0792 | 52% |
| K–O | 2.827 | 1 | 0.0083 | 0.0129 | 0.0219 | 0.0315 | 0.0464 | 0.0614 | 45% |
| K–O | 2.838 | 1 | 0.0091 | 0.0140 | 0.0235 | 0.0339 | 0.0499 | 0.0661 | 53% |
| K–O | 2.840 | 1 | 0.0150 | 0.0430 | 0.0816 | 0.1210 | 0.1805 | 0.2402 | 11% |
| K–O | 2.867 | 1 | 0.0088 | 0.0142 | 0.0240 | 0.0346 | 0.0509 | 0.0674 | 38% |
| K–O | 2.867 | 1 | 0.0079 | 0.0148 | 0.0260 | 0.0377 | 0.0556 | 0.0737 | 50% |
| K–O | 2.887 | 1 | 0.0094 | 0.0140 | 0.0236 | 0.0340 | 0.0501 | 0.0663 | 38% |
| K–O | 2.889 | 1 | 0.0076 | 0.0150 | 0.0265 | 0.0384 | 0.0567 | 0.0752 | 33% |
| K–O | 2.890 | 1 | 0.0100 | 0.0186 | 0.0332 | 0.0485 | 0.0718 | 0.0954 | 39% |
| K–O | 2.892 | 1 | 0.0090 | 0.0141 | 0.0239 | 0.0345 | 0.0508 | 0.0673 | 42% |
| K–O | 2.900 | 1 | 0.0100 | 0.0173 | 0.0301 | 0.0438 | 0.0647 | 0.0858 | 24% |
| K–O | 2.910 | 1 | 0.0089 | 0.0170 | 0.0305 | 0.0446 | 0.0660 | 0.0876 | 25% |
| K–O | 2.911 | 1 | 0.0095 | 0.0160 | 0.0276 | 0.0400 | 0.0591 | 0.0783 | 33% |
| K–O | 2.916 | 1 | 0.0098 | 0.0163 | 0.0281 | 0.0408 | 0.0602 | 0.0798 | 31% |
| K–O | 2.920 | 1 | 0.0079 | 0.0150 | 0.0262 | 0.0381 | 0.0562 | 0.0745 | 33% |
| K–O | 2.920 | 1 | 0.0099 | 0.0255 | 0.0474 | 0.0698 | 0.1038 | 0.1380 | 21% |
| K–O | 2.939 | 1 | 0.0118 | 0.0234 | 0.0426 | 0.0626 | 0.0930 | 0.1236 | 21% |
| K–O | 2.957 | 1 | 0.0100 | 0.0233 | 0.0434 | 0.0639 | 0.0951 | 0.1264 | 16% |
| K–O | 2.986 | 1 | 0.0140 | 0.0310 | 0.0576 | 0.0850 | 0.1265 | 0.1682 | 52% |
| K–O | 2.992 | 1 | 0.0108 | 0.0189 | 0.0334 | 0.0487 | 0.0721 | 0.0957 | 25% |
| K–O | 3.001 | 1 | 0.0146 | 0.0334 | 0.0624 | 0.0923 | 0.1374 | 0.1828 | 24% |
| K–O | 3.002 | 1 | 0.0089 | 0.0183 | 0.0329 | 0.0481 | 0.0712 | 0.0945 | 22% |
| K–O | 3.032 | 1 | 0.0085 | 0.0163 | 0.0289 | 0.0422 | 0.0623 | 0.0826 | 26% |
| K–O | 3.038 | 1 | 0.0160 | 0.0421 | 0.0797 | 0.1181 | 0.1762 | 0.2345 | 1% |
| K–O | 3.078 | 1 | 0.0231 | 0.0855 | 0.1672 | 0.2495 | 0.3733 | 0.4972 | 10% |
| K–O | 3.140 | 1 | 0.0111 | 0.0271 | 0.0510 | 0.0754 | 0.1122 | 0.1492 | −2% |
| K–O | 3.156 | 1 | 0.0098 | 0.0210 | 0.0383 | 0.0562 | 0.0833 | 0.1106 | 11% |
| K–O | 3.186 | 1 | 0.0286 | 0.1109 | 0.2182 | 0.3262 | 0.4884 | 0.6508 | −3% |
| K–O | 3.199 | 1 | 0.0099 | 0.0217 | 0.0394 | 0.0579 | 0.0859 | 0.1140 | 6% |
| K–O | 3.206 | 1 | 0.0137 | 0.0307 | 0.0569 | 0.0839 | 0.1249 | 0.1660 | 0% |
| K–O | 3.217 | 1 | 0.0252 | 0.0959 | 0.1880 | 0.2807 | 0.4201 | 0.5597 | −1% |
| K–O | 3.261 | 1 | 0.0101 | 0.0219 | 0.0400 | 0.0587 | 0.0872 | 0.1158 | 1% |
| K–O | 3.290 | 1 | 0.0205 | 0.0585 | 0.1125 | 0.1673 | 0.2501 | 0.3330 | 47% |
| K–O | 3.296 | 1 | 0.0152 | 0.0464 | 0.0890 | 0.1322 | 0.1974 | 0.2628 | −8% |
| K–O | 3.314 | 1 | 0.0159 | 0.0404 | 0.0762 | 0.1129 | 0.1684 | 0.2241 | −16% |
| K–O | 3.315 | 1 | 0.0543 | 0.2306 | 0.4569 | 0.6840 | 1.0250 | 1.3662 | −30% |
| K–O | 3.321 | 1 | 0.1031 | 0.4727 | 0.9413 | 1.4106 | 2.1151 | 2.8197 | −67% |
| Cr–O | 1.631 | 1 | 0.0015 | 0.0015 | 0.0015 | 0.0016 | 0.0018 | 0.0020 | 98% |
| Cr–O | 1.634 | 1 | 0.0015 | 0.0015 | 0.0015 | 0.0016 | 0.0017 | 0.0019 | 97% |
| Cr–O | 1.636 | 1 | 0.0015 | 0.0015 | 0.0015 | 0.0016 | 0.0017 | 0.0019 | 95% |
| Cr–O | 1.637 | 1 | 0.0015 | 0.0016 | 0.0017 | 0.0018 | 0.0021 | 0.0024 | 97% |
| Cr–O | 1.637 | 1 | 0.0015 | 0.0015 | 0.0015 | 0.0016 | 0.0017 | 0.0020 | 96% |
| Cr–O | 1.638 | 1 | 0.0015 | 0.0015 | 0.0015 | 0.0016 | 0.0017 | 0.0020 | 97% |
| Cr–O | 1.639 | 1 | 0.0015 | 0.0016 | 0.0017 | 0.0018 | 0.0020 | 0.0024 | 98% |
| Cr–O | 1.643 | 1 | 0.0015 | 0.0015 | 0.0016 | 0.0016 | 0.0018 | 0.0020 | 96% |
| Cr–O | 1.645 | 1 | 0.0016 | 0.0016 | 0.0016 | 0.0016 | 0.0018 | 0.0020 | 96% |
| Cr–O | 1.645 | 1 | 0.0015 | 0.0015 | 0.0016 | 0.0016 | 0.0018 | 0.0020 | 97% |
| Cr–O | 1.658 | 1 | 0.0016 | 0.0016 | 0.0016 | 0.0017 | 0.0019 | 0.0021 | 95% |
| Cr–O | 1.660 | 1 | 0.0016 | 0.0016 | 0.0016 | 0.0017 | 0.0019 | 0.0021 | 96% |
| Cr–O | 1.673 | 1 | 0.0016 | 0.0017 | 0.0017 | 0.0018 | 0.0020 | 0.0024 | 95% |
| Cr–O | 1.678 | 1 | 0.0017 | 0.0017 | 0.0017 | 0.0018 | 0.0020 | 0.0023 | 95% |
| Cr–O | 1.690 | 1 | 0.0017 | 0.0017 | 0.0017 | 0.0018 | 0.0021 | 0.0024 | 96% |
| Cr–O | 1.700 | 1 | 0.0017 | 0.0018 | 0.0019 | 0.0020 | 0.0023 | 0.0028 | 97% |
| Pd–O | 1.990 | 1 | 0.0022 | 0.0023 | 0.0025 | 0.0030 | 0.0038 | 0.0047 | 93% |
| Pd–O | 1.995 | 1 | 0.0024 | 0.0024 | 0.0026 | 0.0030 | 0.0037 | 0.0046 | 93% |
| Pd–O | 2.001 | 1 | 0.0024 | 0.0025 | 0.0027 | 0.0031 | 0.0039 | 0.0049 | 94% |
| Pd–O | 2.003 | 1 | 0.0024 | 0.0025 | 0.0027 | 0.0031 | 0.0039 | 0.0049 | 93% |
| Pd–O | 2.003 | 1 | 0.0023 | 0.0024 | 0.0028 | 0.0033 | 0.0043 | 0.0054 | 93% |
| Pd–O | 2.018 | 1 | 0.0025 | 0.0026 | 0.0028 | 0.0033 | 0.0042 | 0.0052 | 90% |
| Pd–O | 2.020 | 1 | 0.0025 | 0.0025 | 0.0028 | 0.0032 | 0.0041 | 0.0051 | 92% |
| Pd–O | 2.027 | 1 | 0.0026 | 0.0027 | 0.0030 | 0.0036 | 0.0046 | 0.0058 | 89% |
| Pd–O | 2.034 | 1 | 0.0026 | 0.0026 | 0.0028 | 0.0033 | 0.0043 | 0.0054 | 91% |
| Pd–O | 2.035 | 1 | 0.0026 | 0.0026 | 0.0029 | 0.0034 | 0.0043 | 0.0054 | 92% |
| Pd–O | 2.037 | 1 | 0.0026 | 0.0027 | 0.0030 | 0.0036 | 0.0046 | 0.0058 | 91% |
| Pd–O | 2.038 | 1 | 0.0026 | 0.0027 | 0.0030 | 0.0035 | 0.0045 | 0.0057 | 89% |
| Pd–O | 2.039 | 1 | 0.0027 | 0.0027 | 0.0031 | 0.0038 | 0.0050 | 0.0063 | 94% |
| Pd–O | 2.040 | 1 | 0.0026 | 0.0026 | 0.0029 | 0.0033 | 0.0043 | 0.0054 | 91% |
| Pd–O | 2.043 | 1 | 0.0027 | 0.0027 | 0.0030 | 0.0036 | 0.0047 | 0.0059 | 89% |
| Pd–O | 2.049 | 1 | 0.0027 | 0.0028 | 0.0031 | 0.0036 | 0.0047 | 0.0059 | 91% |
| K–Pd | 3.203 | 1 | 0.0047 | 0.0084 | 0.0150 | 0.0219 | 0.0325 | 0.0431 | 63% |
| K–Pd | 3.259 | 1 | 0.0046 | 0.0077 | 0.0135 | 0.0197 | 0.0292 | 0.0388 | 61% |
| K–Pd | 3.335 | 1 | 0.0051 | 0.0092 | 0.0166 | 0.0243 | 0.0360 | 0.0478 | 45% |
| K–Pd | 3.340 | 1 | 0.0071 | 0.0181 | 0.0342 | 0.0507 | 0.0756 | 0.1006 | 45% |
| K–Pd | 3.404 | 1 | 0.0084 | 0.0234 | 0.0449 | 0.0668 | 0.0998 | 0.1329 | 22% |
| K–Pd | 3.415 | 1 | 0.0086 | 0.0257 | 0.0494 | 0.0736 | 0.1100 | 0.1465 | 25% |
| K–Pd | 3.451 | 1 | 0.0058 | 0.0110 | 0.0201 | 0.0295 | 0.0439 | 0.0583 | 40% |
| K–Pd | 3.457 | 1 | 0.0061 | 0.0134 | 0.0248 | 0.0367 | 0.0546 | 0.0727 | 49% |
| K–Pd | 3.490 | 1 | 0.0076 | 0.0209 | 0.0398 | 0.0591 | 0.0883 | 0.1175 | 26% |
| K–Pd | 3.504 | 1 | 0.0058 | 0.0113 | 0.0207 | 0.0305 | 0.0454 | 0.0603 | 32% |
| K–Pd | 3.580 | 1 | 0.0064 | 0.0124 | 0.0229 | 0.0337 | 0.0502 | 0.0668 | 35% |
| K–Pd | 3.591 | 1 | 0.0042 | 0.0074 | 0.0131 | 0.0190 | 0.0281 | 0.0373 | 48% |
| K–Pd | 3.648 | 1 | 0.0193 | 0.0741 | 0.1462 | 0.2187 | 0.3276 | 0.4367 | 25% |
| K–Pd | 3.815 | 1 | 0.0054 | 0.0117 | 0.0215 | 0.0317 | 0.0472 | 0.0628 | 31% |
| K–Pd | 3.940 | 1 | 0.0132 | 0.0463 | 0.0906 | 0.1353 | 0.2025 | 0.2698 | 13% |
| K–Pd | 3.951 | 1 | 0.0073 | 0.0177 | 0.0333 | 0.0494 | 0.0738 | 0.0982 | 22% |
| K–Pd | 3.961 | 1 | 0.0105 | 0.0332 | 0.0645 | 0.0962 | 0.1439 | 0.1917 | 10% |
| K–Pd | 3.985 | 1 | 0.0070 | 0.0169 | 0.0319 | 0.0473 | 0.0705 | 0.0939 | 8% |

Where a shell is narrow, a measurement sees its thermal σ² and the static variance of its lengths added together. By kind, and split at any gap of over 0.2 Å, these are:

| Pair | Contacts in the primitive cell | Mean length (Å) | Static variance (Å²) | Thermal σ² at 20 K (Å²) | At 300 K | Range of lengths (Å) | Range of σ² at 300 K |
| --- | --- | --- | --- | --- | --- | --- | --- |
| K–O | 60 | 2.907 | 0.0417 | 0.0129 | 0.0963 | 2.576 to 3.321 | 0.0113 to 1.4106 |
| Cr–O | 16 | 1.653 | 0.0004 | 0.0016 | 0.0017 | 1.631 to 1.700 | 0.0016 to 0.0020 |
| Pd–O | 16 | 2.023 | 0.0003 | 0.0025 | 0.0033 | 1.990 to 2.049 | 0.0030 to 0.0038 |
| K–Pd | 18 | 3.574 | 0.0612 | 0.0076 | 0.0580 | 3.203 to 3.985 | 0.0190 to 0.2187 |

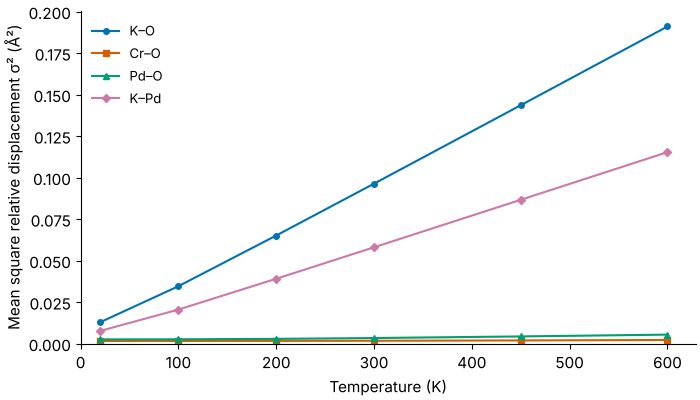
The mean σ² of each kind of near contact in S10. A stiff bond has a small value that rises slowly.

#### Pair distribution

Every pair within 13.5 Å adds a Gaussian of variance σ² at its distance. With ρᵢⱼ(r) the pairs of two elements per Å and per atom, each counted from both of its atoms, ρ the atoms per Å³ and w an element's weight, G(r) = Σ wᵢ·wⱼ·ρᵢⱼ(r)/(⟨w⟩²·r) − 4πr·ρ. Here ρ = 1/17.186. For X-rays w is taken as the atomic number, and for neutrons it is the natural element's scattering length in pymatgen's table. At 300 K, in 1/Å²:

| r (Å) | X-rays | neutrons |
| --- | --- | --- |
| 1.20 | −0.87 | −0.87 |
| 1.30 | −0.95 | −0.95 |
| 1.40 | −1.02 | −1.02 |
| 1.50 | −1.08 | −1.08 |
| 1.60 | 0.70 | 0.96 |
| 1.70 | 0.55 | 0.80 |
| 1.80 | −1.27 | −1.26 |
| 1.90 | −0.85 | −0.86 |
| 2.00 | 2.27 | 2.16 |
| 2.10 | 0.17 | 0.13 |
| 2.20 | −1.51 | −1.50 |
| 2.30 | −1.60 | −1.55 |
| 2.40 | −1.53 | −1.33 |
| 2.50 | −1.25 | −0.61 |
| 2.60 | 0.20 | 1.22 |
| 2.70 | 3.83 | 3.51 |
| 2.80 | 2.07 | 1.74 |
| 2.90 | 0.42 | 0.35 |
| 3.00 | −0.81 | −0.16 |
| 3.10 | −0.53 | −0.34 |
| 3.20 | 0.07 | −0.37 |
| 3.30 | 0.61 | −0.41 |
| 3.40 | 0.82 | −0.50 |
| 3.50 | 0.39 | −0.62 |
| 3.60 | −0.01 | −0.69 |
| 3.70 | −0.20 | −0.68 |
| 3.80 | −0.29 | −0.62 |
| 3.90 | −0.30 | −0.36 |
| 4.00 | −0.24 | 0.16 |
| 4.10 | −0.34 | 0.14 |
| 4.20 | −0.46 | −0.12 |
| 4.30 | −0.27 | 0.10 |
| 4.40 | −0.07 | 0.23 |
| 4.50 | 0.03 | 0.07 |
| 4.60 | 0.10 | −0.13 |
| 4.70 | −0.11 | −0.42 |
| 4.80 | −0.17 | −0.54 |
| 4.90 | −0.07 | −0.42 |
| 5.00 | −0.13 | −0.20 |
| 5.10 | −0.05 | 0.14 |
| 5.20 | 0.35 | 0.57 |
| 5.30 | 1.05 | 0.96 |
| 5.40 | 1.72 | 1.15 |
| 5.50 | 1.28 | 0.95 |
| 5.60 | 0.42 | 0.56 |
| 5.70 | −0.13 | 0.24 |
| 5.80 | −0.65 | 0.03 |
| 5.90 | −0.92 | −0.02 |
| 6.00 | −0.91 | 0.02 |
| 6.10 | −0.81 | 0.02 |
| 6.20 | −0.70 | −0.04 |
| 6.30 | −0.64 | −0.14 |
| 6.40 | −0.58 | −0.25 |
| 6.50 | −0.47 | −0.24 |
| 6.60 | −0.32 | −0.16 |
| 6.70 | −0.10 | −0.15 |
| 6.80 | 0.19 | −0.12 |
| 6.90 | 0.54 | −0.01 |
| 7.00 | 0.75 | 0.09 |
| 7.10 | 0.65 | 0.07 |
| 7.20 | 0.39 | 0.00 |
| 7.30 | 0.15 | −0.04 |
| 7.40 | −0.07 | −0.08 |
| 7.50 | −0.34 | −0.13 |
| 7.60 | −0.54 | −0.19 |
| 7.70 | −0.60 | −0.24 |
| 7.80 | −0.52 | −0.25 |
| 7.90 | −0.33 | −0.21 |
| 8.00 | −0.03 | −0.11 |

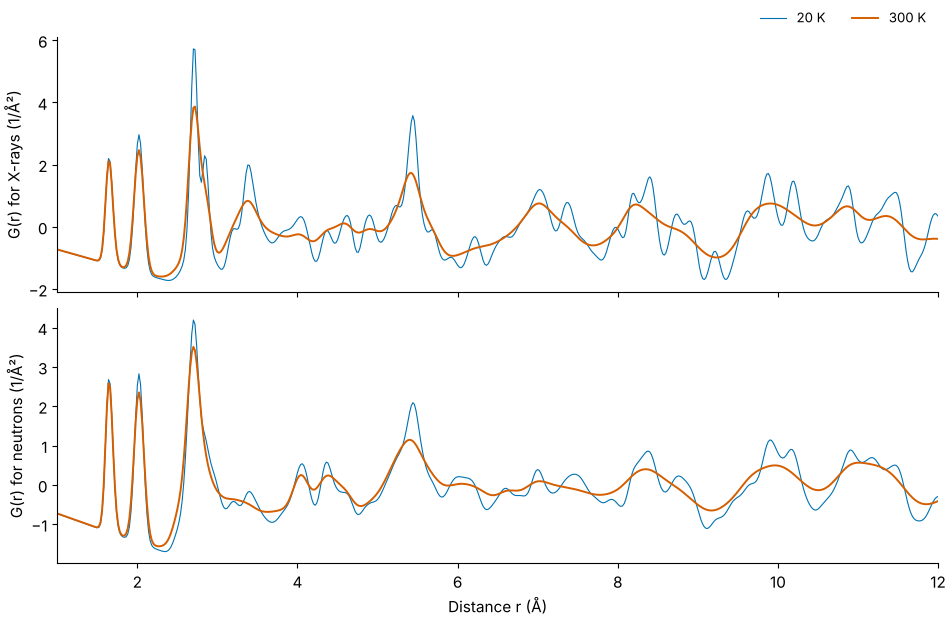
The reduced pair distribution function of S10 at 20 and 300 K, weighted for X-rays and for neutrons. The peaks' widths come from harmonic vibration alone, with no instrument's blur.

#### Kinetic energies and isotopes

An atom's kinetic energy K is half of its share of every mode's energy, and its mean force constant is its mass times its mean square angular frequency. K exceeds the classical 3kT/2 by an amount that, when hot, goes as the force constant over the mass, so among one element's sites the stiffest draws the heavy isotopes most. Modes too soft to count elsewhere are given their classical energy here. For a nominal isotope one unit heavier than the element's mean mass m, whether or not it has one, ln β = (K/kT − 3/2)/(m + 1), to first order in the mass. For the first site below at 300 K that is (54.952/25.852 − 1.5)/(16.00 + 1) = 36.81×10⁻³. Between two phases at equilibrium the difference of their 1000 ln β is the vibrational part of the fractionation, per thousand. In the heaviest elements the nucleus's size matters more.

| Element | Atoms | Nearest neighbour (Å) | K at 20 K (meV) | K at 300 K | K at 600 K | Force constant (N/m) | 1000 ln β at 300 K | At 600 K |
| --- | --- | --- | --- | --- | --- | --- | --- | --- |
| O | 1 | 1.631 | 37.890 | 54.952 | 86.924 | 253 | 36.81 | 10.66 |
| O | 1 | 1.634 | 38.513 | 55.078 | 86.965 | 254 | 37.09 | 10.71 |
| O | 1 | 1.690 | 42.144 | 56.569 | 87.634 | 269 | 40.49 | 11.47 |
| O | 1 | 1.637 | 37.068 | 54.866 | 86.886 | 252 | 36.61 | 10.62 |
| O | 1 | 1.638 | 38.734 | 55.258 | 87.062 | 256 | 37.50 | 10.82 |
| O | 1 | 1.639 | 36.802 | 54.735 | 86.790 | 249 | 36.31 | 10.51 |
| O | 1 | 1.678 | 41.377 | 55.672 | 87.059 | 253 | 38.44 | 10.81 |
| O | 1 | 1.673 | 41.550 | 55.755 | 87.129 | 255 | 38.63 | 10.89 |
| O | 1 | 1.637 | 38.535 | 55.062 | 86.938 | 253 | 37.05 | 10.67 |
| O | 1 | 1.643 | 38.331 | 54.775 | 86.741 | 247 | 36.40 | 10.45 |
| O | 1 | 1.660 | 37.979 | 54.273 | 86.396 | 237 | 35.26 | 10.06 |
| O | 1 | 1.645 | 38.240 | 54.607 | 86.618 | 243 | 36.02 | 10.31 |
| O | 1 | 1.636 | 39.319 | 55.437 | 87.163 | 259 | 37.91 | 10.93 |
| O | 1 | 1.658 | 38.039 | 54.298 | 86.416 | 238 | 35.32 | 10.08 |
| O | 1 | 2.003 | 42.046 | 53.781 | 85.576 | 208 | 34.14 | 9.12 |
| O | 1 | 2.018 | 40.962 | 53.048 | 85.158 | 197 | 32.47 | 8.65 |
| O | 1 | 2.001 | 41.964 | 53.693 | 85.521 | 207 | 33.94 | 9.06 |
| O | 1 | 1.995 | 42.571 | 54.132 | 85.775 | 214 | 34.94 | 9.35 |
| O | 1 | 1.645 | 36.352 | 54.160 | 86.414 | 239 | 35.00 | 10.08 |
| O | 1 | 1.700 | 41.490 | 55.992 | 87.252 | 258 | 39.17 | 11.03 |
| K | 1 | 2.639 | 10.546 | 39.928 | 78.137 | 36 | 1.11 | 0.28 |
| K | 1 | 2.576 | 11.232 | 40.053 | 78.201 | 40 | 1.23 | 0.31 |
| K | 1 | 2.589 | 13.644 | 40.555 | 78.455 | 56 | 1.71 | 0.43 |
| K | 1 | 2.738 | 10.812 | 39.907 | 78.126 | 35 | 1.09 | 0.27 |
| K | 1 | 2.605 | 11.263 | 39.999 | 78.172 | 38 | 1.18 | 0.30 |
| K | 1 | 2.694 | 8.730 | 39.571 | 77.956 | 25 | 0.77 | 0.19 |
| K | 1 | 2.774 | 9.515 | 39.635 | 77.988 | 27 | 0.83 | 0.21 |
| K | 1 | 2.601 | 10.222 | 39.823 | 78.083 | 33 | 1.01 | 0.25 |
| Cr | 1 | 1.634 | 40.037 | 57.223 | 88.323 | 949 | 13.46 | 3.93 |
| Cr | 1 | 1.631 | 39.946 | 57.166 | 88.296 | 947 | 13.42 | 3.92 |
| Cr | 1 | 1.636 | 40.146 | 57.229 | 88.315 | 947 | 13.47 | 3.93 |
| Cr | 1 | 1.637 | 39.800 | 57.053 | 88.201 | 936 | 13.34 | 3.88 |
| Pd | 1 | 2.020 | 19.116 | 43.049 | 79.783 | 382 | 1.54 | 0.40 |
| Pd | 1 | 2.037 | 19.519 | 43.162 | 79.838 | 391 | 1.58 | 0.41 |
| Pd | 1 | 1.990 | 18.042 | 42.736 | 79.623 | 354 | 1.43 | 0.37 |
| Pd | 1 | 2.001 | 17.828 | 42.659 | 79.581 | 347 | 1.40 | 0.36 |

### Limits

As a test, six supercells were drawn from the harmonic phonons' own distribution of displacements, with zero-point motion. This is the rms force that the harmonic constants miss in them, as a share of the whole, at the first of 100, 300 and 600 K where it passes 40%. The test's supercell is smaller than the phonons', and has harmonic constants of its own. A large share need not shift an element's mean frequency much.

| T (K) | All atoms of S10 | O | K | Cr | Pd |
| --- | --- | --- | --- | --- | --- |
| 300 | 46% | 54% | 75% | 29% | 24% |

The motion is harmonic, so the peaks are symmetric. These values have no error bar of their own. With the force constants interpolated between the supercell's own wave vectors, S10 has imaginary modes down to 0.60i THz, which are left out of any sum that meets them. At q = (1/2, 0, 0) in the conventional cell's reciprocal axes, interpolation gives 0.60i THz, and a supercell that holds that wave vector gives 0.60i THz. So the structure may distort when cold, and values that hang on the lowest modes are unsure. In S10 46% of the rms force at 300 K isn't harmonic, so its values at that temperature and above are rough. No separate long-range electric term is added to the phonons, so the splitting of longitudinal from transverse optical modes is missing at Γ and rough near it. The K–O shell has no clear end, as the next distance after 3.321 Å is 3.636 Å.

## Optical properties of K2CrPdO5 in polymorph S10

It is one ordered structure, in space group P1.

#### Set-up

The cell has 36 atoms, and these vectors in Å, which fix the axes x, y and z and all fractional coordinates: a₁ = (5.4646, -0.0084, 0.0031); a₂ = (0.3013, 8.3143, -0.0183); a₃ = (0.8136, 3.1367, 13.4432). The ground state is that of r²SCAN+rVV10 in VASP, at 600 eV on a 4×3×2 mesh, with 320 valence electrons.

```
       N       E                     dE             d eps       ncg     rms          rms(c)
DAV:   1    -0.394330140620E+03   -0.39433E+03   -0.83859E+00  9656   0.373E+01    0.106E+01
DAV:   2    -0.396964702172E+03   -0.26346E+01   -0.13760E+01  9744   0.578E+01    0.237E+01
DAV:   3    -0.393105998948E+03    0.38587E+01   -0.13137E+01  9464   0.499E+01    0.533E+00
DAV:   4    -0.392887182645E+03    0.21882E+00   -0.10819E+00  9896   0.122E+01    0.306E+00
DAV:   5    -0.392842561197E+03    0.44621E-01   -0.31534E-01 10544   0.623E+00    0.242E+00
DAV:   6    -0.392781311270E+03    0.61250E-01   -0.10282E-01 10536   0.476E+00    0.136E+00
DAV:   7    -0.392772016806E+03    0.92945E-02   -0.59929E-02 10696   0.261E+00    0.887E-01
DAV:   8    -0.392770566024E+03    0.14508E-02   -0.15514E-02 10696   0.140E+00    0.556E-01
DAV:   9    -0.392770692794E+03   -0.12677E-03   -0.70420E-03 10368   0.120E+00    0.373E-01
DAV:  10    -0.392770099715E+03    0.59308E-03   -0.23210E-03  9968   0.798E-01    0.182E-01
DAV:  11    -0.392769995142E+03    0.10457E-03   -0.65376E-04  9296   0.382E-01    0.861E-02
DAV:  12    -0.392769987915E+03    0.72268E-05   -0.18938E-04  8336   0.155E-01    0.490E-02
DAV:  13    -0.392769982650E+03    0.52657E-05   -0.24959E-05  4720   0.103E-01
   1 F= -.39276998E+03 E0= -.39276998E+03  d E =-.625689E-31
```

Its density was then held while many empty bands were found on other meshes. ε₂ is the sum of the squared dipoles of all the vertical transitions at each energy, broadened by Gaussians of 0.1 eV, since tetrahedra need too much memory in so large a cell. This treats electrons and holes as independent, so it has no excitons, no local fields and no transitions that need a phonon. These are the optical run's main settings.

```
ENCUT = 600
NBANDS = 339
ISMEAR = 0
SIGMA = 0.1
METAGGA = R2SCAN
LUSE_VDW = True
BPARAM = 11.95
CPARAM = 0.0093
ICHARG = 11
LOPTICS = True
OMEGAMAX = 120
NEDOS = 12001
CSHIFT = 1e-06
```

#### Convergence

Both meshes are moved off Γ by half a step, along each axis that has more than one point. A point that lies right on a light band's edge gives that edge too much weight. Here the edge isn't at Γ, so the mesh whose least direct gap is nearer the true one may overshoot, and the other fall short.

On the 4×3×1 mesh VASP's real part begins with the static tensor:

```
  frequency dependent      REAL DIELECTRIC FUNCTION (independent particle, no local field effects) density-density
     E(ev)        X           Y           Z
    0.000000    4.219031    4.506945    4.734969
```

On the 6×4×2 mesh VASP's real part begins with the static tensor:

```
  frequency dependent      REAL DIELECTRIC FUNCTION (independent particle, no local field effects) density-density
     E(ev)        X           Y           Z
    0.000000    4.231597    4.515119    4.743073
```

| Mesh | Distinct points | Bands | Complete to (eV) | Least direct gap (eV) | ε₁(0) along x | Along y | Along z | Mean |
| --- | --- | --- | --- | --- | --- | --- | --- | --- |
| 4×3×1 | 6 | 344 | 22.56 | 0.665 | 4.218 | 4.506 | 4.734 | 4.486 |
| 6×4×2 | 24 | 352 | 23.2 | 0.576 | 4.231 | 4.514 | 4.741 | 4.495 |

A run is complete up to its top band's lowest level, measured from the valence top. VASP rounds the number of bands up to suit its processors, so two meshes can have unlike numbers. The finer mesh is the one used from here on. As a check, the static limit was also summed directly from the dipoles at the mesh's points, as ε = 1 + (8π e²/V) Σ w r²/ΔE, where r² is the squared dipole as a mean over x, y and z, with e² = 14.400 eV Å, V = 611.11 Å³ and w each point's weight with its spins. That gives 4.495, against 4.497 from VASP. Up to 20 eV, where both runs are complete, this sum is 4.199 on the coarser mesh and 4.199 on the finer. The table shows how this sum and the oscillator strengths build up with the transitions' energy.

| Up to (eV) | ε₁(0) so far | Electrons' worth of strength |
| --- | --- | --- |
| 1 | 1.011 | 0.00 |
| 2 | 1.120 | 0.13 |
| 3 | 1.466 | 1.15 |
| 4 | 2.115 | 4.81 |
| 5 | 2.555 | 8.78 |
| 6 | 2.932 | 13.86 |
| 7 | 3.278 | 20.43 |
| 8 | 3.542 | 26.93 |
| 10 | 3.770 | 34.83 |
| 12 | 3.904 | 41.96 |
| 14 | 4.000 | 49.14 |
| 16 | 4.073 | 56.41 |
| 18 | 4.136 | 64.38 |
| 20 | 4.199 | 74.61 |
| 22 | 4.300 | 94.39 |
| 24 | 4.410 | 119.96 |
| 26 | 4.451 | 131.33 |
| 28 | 4.470 | 137.31 |
| 30 | 4.477 | 139.92 |
| all | 4.495 | 157.01 |

A complete set of bands would give about the cell's 320 electrons, so 163 are missing, all in transitions above 23.2 eV. One electron's strength at the energy ΔE adds (4π e² ħ²/mV)/ΔE² = 2.26 eV²/ΔE² to the static permittivity. So the permittivity here is too low, by at most 163 × 2.26/23.2² = 0.68, and by less as far as those transitions lie higher.

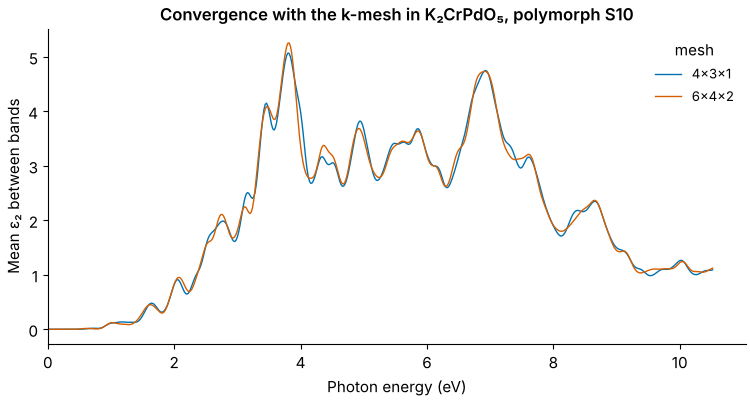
The mean ε₂ of transitions between bands on each k-mesh, as calculated, with no shift and no further smoothing.

#### The gap

The band edges were sought on the finer mesh and in a further run at the held density, at Γ and at the band edges' own points. These are VASP's levels in eV round the gap, where the edges and the least direct gap lie.

```
 k-point     2 :       0.0000    0.0000    0.5000
  band No.  band energies     occupation
    159       2.7867      2.00000
    160       3.1948      2.00000
    161       3.7184      0.00000
    162       3.8270      0.00000
 k-point    16 :      -0.4167   -0.3750    0.2500
  band No.  band energies     occupation
    159       2.3605      2.00000
    160       2.5339      2.00000
    161       3.6742      0.00011
    162       3.7661      0.00000
```

So r²SCAN+rVV10 has the valence top at (0, 0, 0.5) and the conduction bottom at (-0.417, -0.375, 0.25), and its gap is 3.6742 − 3.1948 = 0.479 eV. The least direct gap is 0.524 eV, at (0, 0, 0.5).

A semilocal functional tends to make gaps too narrow, so the levels were calculated again in the hybrid HSE06. A gap needs fewer k-points than a spectrum does. It was run at 500 eV on a 3×2×2 mesh, with the band edges' own points added at no weight where the mesh lacks them. r²SCAN was run first with the same settings and no rVV10, to give the starting orbitals and a gap to compare with.

```
 k-point     5 :       0.0000    0.0000    0.5000
  band No.  band energies     occupation
    159       2.8135      2.00000
    160       3.2210      2.00000
    161       3.7397      0.00000
    162       3.8476      0.00000
 k-point     9 :       0.5000    0.0000    0.5000
  band No.  band energies     occupation
    159       2.3370      2.00000
    160       2.5310      2.00000
    161       3.7083      0.00000
    162       3.7924      0.00000
 k-point     3 :       0.0000    0.5000    0.0000
  band No.  band energies     occupation
    159       2.7993      2.00000
    160       3.2194      2.00000
    161       3.7287      0.00000
    162       3.8332      0.00000
```

Its gap is 3.7083 − 3.2210 = 0.487 eV, and its least direct gap among these few points 0.509 eV. The hybrid then took these settings and cycles.

```
ENCUT = 500
NBANDS = 192
GGA = PE
LHFCALC = True
HFSCREEN = 0.20787
PRECFOCK = Fast
```

```
       N       E                     dE             d eps       ncg     rms          rms(c)
DAV:   1    -0.291854271449E+03   -0.29185E+03   -0.46108E+00  5760   0.240E+01    0.650E+00
DAV:   2    -0.291604573921E+03    0.24970E+00   -0.94927E-01  6480   0.142E+01    0.384E+00
DAV:   3    -0.291679294882E+03   -0.74721E-01   -0.16589E-01  6624   0.298E+00    0.349E+00
DAV:   4    -0.291644542388E+03    0.34752E-01   -0.63405E-02  6000   0.363E+00    0.248E+00
DAV:   5    -0.291647597236E+03   -0.30548E-02   -0.22787E-02  6032   0.118E+00    0.181E+00
DAV:   6    -0.291644591421E+03    0.30058E-02   -0.45437E-03  3856   0.127E+00    0.132E+00
DAV:   7    -0.291643686117E+03    0.90530E-03   -0.21212E-03  3232   0.535E-01    0.971E-01
DAV:   8    -0.291643085281E+03    0.60084E-03   -0.11462E-03  2368   0.390E-01    0.722E-01
DAV:   9    -0.291642747057E+03    0.33822E-03   -0.66909E-04  2160   0.375E-01
   1 F= -.29164275E+03 E0= -.29164275E+03  d E =-.589280E-40
```

These are its levels at every point that was run.

```
 k-point     1 :       0.0000    0.0000    0.0000
  band No.  band energies     occupation
    159       2.0886      2.00000
    160       2.4546      2.00000
    161       4.2127      0.00000
    162       4.2999      0.00000
 k-point     2 :       0.3333    0.0000    0.0000
  band No.  band energies     occupation
    159       1.7081      2.00000
    160       1.8890      2.00000
    161       4.1902      0.00000
    162       4.2403      0.00000
 k-point     3 :       0.0000    0.5000    0.0000
  band No.  band energies     occupation
    159       2.0775      2.00000
    160       2.4533      2.00000
    161       4.2037      0.00000
    162       4.2964      0.00000
 k-point     4 :       0.3333    0.5000    0.0000
  band No.  band energies     occupation
    159       1.7192      2.00000
    160       1.8808      2.00000
    161       4.1738      0.00000
    162       4.2499      0.00000
 k-point     5 :       0.0000    0.0000    0.5000
  band No.  band energies     occupation
    159       2.0907      2.00000
    160       2.4556      2.00000
    161       4.2048      0.00000
    162       4.3076      0.00000
 k-point     6 :       0.3333    0.0000    0.5000
  band No.  band energies     occupation
    159       1.7081      2.00000
    160       1.8885      2.00000
    161       4.1670      0.00000
    162       4.2683      0.00000
 k-point     7 :       0.0000    0.5000    0.5000
  band No.  band energies     occupation
    159       2.0785      2.00000
    160       2.4538      2.00000
    161       4.2103      0.00000
    162       4.2877      0.00000
 k-point     8 :       0.3333    0.5000    0.5000
  band No.  band energies     occupation
    159       1.7195      2.00000
    160       1.8801      2.00000
    161       4.1752      0.00000
    162       4.2479      0.00000
 k-point     9 :       0.5000    0.0000    0.5000
  band No.  band energies     occupation
    159       1.5824      2.00000
    160       1.7621      2.00000
    161       4.1579      0.00000
    162       4.2474      0.00000
```

The valence top lies at (0, 0, 0.5) and the conduction bottom at (0.5, 0, 0.5), so the gap is 4.1579 − 2.4556 = 1.702 eV. Among these points the least direct gap is 1.749 eV, at (0, 0, 0.5). At the same settings the hybrid thus changes the gap by +1.215 eV. Those settings, with no rVV10, a lower cutoff and fewer points, take the gap from r²SCAN+rVV10's 0.479 to 0.487 eV, which no error bar here covers. Against the gap of the spectrum's own bands, HSE06's lies 1.7023 − 0.4794 = 1.2229 eV higher. Moving all their empty levels up by that puts their least direct gap at 0.524 + 1.223 = 1.75 eV.

For an error bar both were run again on a 3×2×1 mesh. First r²SCAN, then HSE06:

```
 k-point     5 :       0.0000    0.0000    0.5000
  band No.  band energies     occupation
    159       2.8133      2.00000
    160       3.2206      2.00000
    161       3.7396      0.00000
    162       3.8474      0.00000
 k-point     6 :       0.5000    0.0000    0.5000
  band No.  band energies     occupation
    159       2.3366      2.00000
    160       2.5311      2.00000
    161       3.7081      0.00000
    162       3.7922      0.00000
```

```
 k-point     5 :       0.0000    0.0000    0.5000
  band No.  band energies     occupation
    159       2.0906      2.00000
    160       2.4552      2.00000
    161       4.2044      0.00000
    162       4.3074      0.00000
 k-point     6 :       0.5000    0.0000    0.5000
  band No.  band energies     occupation
    159       1.5820      2.00000
    160       1.7620      2.00000
    161       4.1576      0.00000
    162       4.2471      0.00000
```

Here the gaps are 3.7081 − 3.2206 = 0.487 eV and 4.1576 − 2.4552 = 1.702 eV, so the hybrid's change is +1.215 eV. HSE06's gaps on the two meshes differ by |1.7023 − 1.7024| = 0.0001 eV.

Heavy atoms' orbitals make up part of the band edges, so r²SCAN was also run with spinors and spin–orbit coupling, self-consistently on a 2×2×1 mesh with the band edges' own points added. These are the edges without the coupling, and then with it, where each level holds one electron.

```
 k-point     5 :       0.0000    0.0000    0.5000
  band No.  band energies     occupation
    159       2.8174      2.00000
    160       3.2254      2.00000
    161       3.7401      0.00000
    162       3.8479      0.00000
 k-point     4 :       0.5000    0.5000    0.0000
  band No.  band energies     occupation
    159       2.3694      2.00000
    160       2.5368      2.00000
    161       3.7057      0.00000
    162       3.7709      0.00000
```

```
 k-point     5 :       0.0000    0.0000    0.5000
  band No.  band energies     occupation
    317       2.8165      1.00000
    318       2.8165      1.00000
    319       3.2266      1.00000
    320       3.2266      1.00000
    321       3.7434      0.00000
    322       3.7434      0.00000
    323       3.8513      0.00000
    324       3.8513      0.00000
 k-point     4 :       0.5000    0.5000    0.0000
  band No.  band energies     occupation
    317       2.3901      1.00000
    318       2.3901      1.00000
    319       2.5474      1.00000
    320       2.5474      1.00000
    321       3.7092      0.00000
    322       3.7092      0.00000
    323       3.7740      0.00000
    324       3.7740      0.00000
```

The gap goes from 3.7057 − 3.2254 = 0.480 eV to 3.7092 − 3.2266 = 0.483 eV, a change of +0.002 eV. Added to HSE06's gap, that gives 1.70 eV. The spectrum below leaves the coupling out.

#### Which transitions are allowed

A transition's oscillator strength along an axis is f = ΔE |r|² / (ħ²/2m), with r the dipole between its two states, read from VASP's file WAVEDER. It is added up over degenerate levels, for one spin. ħ²/2m is 3.810 eV Å². Here and below, physical constants are CODATA's. V1 is the highest filled band and C1 the lowest empty one. Here a transition counts as allowed if f reaches 0.05 along some axis, as forbidden if it stays under 0.001, and as weak in between. These are the lowest at the points of the further run, among those from at most the 11 highest filled bands to at most the 7 lowest empty ones, with r²SCAN+rVV10's own energies.

At (-0.083, -0.375, 0.25):

| ΔE (eV) | From | To | r² along x, y, z (Å²) | f along x | f along y | f along z | Kind |
| --- | --- | --- | --- | --- | --- | --- | --- |
| 0.576 | V1 (Pd d 82% and O p 16%) | C1 (Cr d 52%, O p 26% and Pd d 17%) | 0.0039, 0.0033, 0.0014 | 0.0006 | 0.0005 | 0.0002 | forbidden |
| 0.700 | V1 (Pd d 82% and O p 16%) | C2 (Cr d 55%, O p 28% and Pd d 14%) | 0.0016, 0.0003, 0.0007 | 0.0003 | 0.0001 | 0.0001 | forbidden |
| 0.936 | V2 (Pd d 74% and O p 23%) | C1 (Cr d 52%, O p 26% and Pd d 17%) | 0.0026, 0.0129, 0.0162 | 0.0006 | 0.0032 | 0.0040 | weak |
| 0.946 | V1 (Pd d 82% and O p 16%) | C3 (Cr d 68% and O p 27%) | 0.0025, 0.0020, 0.0027 | 0.0006 | 0.0005 | 0.0007 | forbidden |
| 0.990 | V1 (Pd d 82% and O p 16%) | C4 (Cr d 67% and O p 28%) | 0.0063, 0.0018, 0.0098 | 0.0016 | 0.0005 | 0.0025 | weak |
| 1.028 | V1 (Pd d 82% and O p 16%) | C5 (Cr d 67% and O p 28%) | 0.0000, 0.0010, 0.0010 | 0.0000 | 0.0003 | 0.0003 | forbidden |
| 1.057 | V1 (Pd d 82% and O p 16%) | C6 (Cr d 67% and O p 29%) | 0.0008, 0.0011, 0.0030 | 0.0002 | 0.0003 | 0.0008 | forbidden |
| 1.060 | V2 (Pd d 74% and O p 23%) | C2 (Cr d 55%, O p 28% and Pd d 14%) | 0.0002, 0.0018, 0.0015 | 0.0001 | 0.0005 | 0.0004 | forbidden |
| 1.159 | V1 (Pd d 82% and O p 16%) | C7 (Cr d 67% and O p 29%) | 0.0007, 0.0098, 0.0004 | 0.0002 | 0.0030 | 0.0001 | weak |
| 1.306 | V2 (Pd d 74% and O p 23%) | C3 (Cr d 68% and O p 27%) | 0.0003, 0.0000, 0.0198 | 0.0001 | 0.0000 | 0.0068 | weak |
| 1.350 | V2 (Pd d 74% and O p 23%) | C4 (Cr d 67% and O p 28%) | 0.0027, 0.0020, 0.0061 | 0.0010 | 0.0007 | 0.0022 | weak |
| 1.388 | V2 (Pd d 74% and O p 23%) | C5 (Cr d 67% and O p 28%) | 0.0010, 0.0004, 0.0043 | 0.0003 | 0.0002 | 0.0016 | weak |

At (0, 0, 0.5):

| ΔE (eV) | From | To | r² along x, y, z (Å²) | f along x | f along y | f along z | Kind |
| --- | --- | --- | --- | --- | --- | --- | --- |
| 0.524 | V1 (Pd d 82% and O p 16%) | C1 (Cr d 54%, O p 27% and Pd d 15%) | 0.0135, 0.0115, 0.0022 | 0.0019 | 0.0016 | 0.0003 | weak |
| 0.632 | V1 (Pd d 82% and O p 16%) | C2 (Cr d 55%, O p 28% and Pd d 13%) | 0.0006, 0.0000, 0.0073 | 0.0001 | 0.0000 | 0.0012 | weak |
| 0.878 | V1 (Pd d 82% and O p 16%) | C3 (Cr d 67% and O p 27%) | 0.0001, 0.0037, 0.0042 | 0.0000 | 0.0008 | 0.0010 | forbidden |
| 0.932 | V2 (Pd d 73% and O p 23%) | C1 (Cr d 54%, O p 27% and Pd d 15%) | 0.0046, 0.0025, 0.0224 | 0.0011 | 0.0006 | 0.0055 | weak |
| 0.938 | V1 (Pd d 82% and O p 16%) | C4 (Cr d 68% and O p 28%) | 0.0060, 0.0003, 0.0147 | 0.0015 | 0.0001 | 0.0036 | weak |
| 0.951 | V1 (Pd d 82% and O p 16%) | C5 (Cr d 67% and O p 28%) | 0.0022, 0.0070, 0.0056 | 0.0006 | 0.0017 | 0.0014 | weak |
| 1.023 | V1 (Pd d 82% and O p 16%) | C6 (Cr d 67% and O p 29%) | 0.0019, 0.0039, 0.0023 | 0.0005 | 0.0010 | 0.0006 | weak |
| 1.040 | V2 (Pd d 73% and O p 23%) | C2 (Cr d 55%, O p 28% and Pd d 13%) | 0.0009, 0.0018, 0.0058 | 0.0002 | 0.0005 | 0.0016 | weak |
| 1.095 | V1 (Pd d 82% and O p 16%) | C7 (Cr d 65% and O p 28%) | 0.0000, 0.0010, 0.0005 | 0.0000 | 0.0003 | 0.0001 | forbidden |
| 1.286 | V2 (Pd d 73% and O p 23%) | C3 (Cr d 67% and O p 27%) | 0.0002, 0.0008, 0.0038 | 0.0001 | 0.0003 | 0.0013 | weak |
| 1.346 | V2 (Pd d 73% and O p 23%) | C4 (Cr d 68% and O p 28%) | 0.0008, 0.0027, 0.0013 | 0.0003 | 0.0010 | 0.0005 | forbidden |
| 1.359 | V2 (Pd d 73% and O p 23%) | C5 (Cr d 67% and O p 28%) | 0.0000, 0.0014, 0.0073 | 0.0000 | 0.0005 | 0.0026 | weak |

At (0.5, 0, 0.5):

| ΔE (eV) | From | To | r² along x, y, z (Å²) | f along x | f along y | f along z | Kind |
| --- | --- | --- | --- | --- | --- | --- | --- |
| 1.181 | V1 (Pd d 79% and O p 18%) | C1 (Cr d 56%, O p 26% and Pd d 13%) | 0.0149, 0.0025, 0.0193 | 0.0046 | 0.0008 | 0.0060 | weak |
| 1.267 | V1 (Pd d 79% and O p 18%) | C2 (Cr d 55%, O p 27% and Pd d 14%) | 0.0005, 0.0001, 0.0038 | 0.0002 | 0.0000 | 0.0013 | weak |
| 1.375 | V2 (Pd d 63% and O p 34%) | C1 (Cr d 56%, O p 26% and Pd d 13%) | 0.0001, 0.0004, 0.0001 | 0.0000 | 0.0002 | 0.0000 | forbidden |
| 1.461 | V2 (Pd d 63% and O p 34%) | C2 (Cr d 55%, O p 27% and Pd d 14%) | 0.0007, 0.0023, 0.0019 | 0.0003 | 0.0009 | 0.0007 | forbidden |
| 1.476 | V3 (Pd d 69% and O p 27%) | C1 (Cr d 56%, O p 26% and Pd d 13%) | 0.0001, 0.0221, 0.0023 | 0.0000 | 0.0086 | 0.0009 | weak |
| 1.497 | V4 (Pd d 66% and O p 30%) | C1 (Cr d 56%, O p 26% and Pd d 13%) | 0.0001, 0.0208, 0.0002 | 0.0001 | 0.0081 | 0.0001 | weak |
| 1.522 | V1 (Pd d 79% and O p 18%) | C3 (Cr d 66% and O p 27%) | 0.0003, 0.0000, 0.0001 | 0.0001 | 0.0000 | 0.0000 | forbidden |
| 1.562 | V3 (Pd d 69% and O p 27%) | C2 (Cr d 55%, O p 27% and Pd d 14%) | 0.0002, 0.0014, 0.0085 | 0.0001 | 0.0006 | 0.0035 | weak |
| 1.583 | V4 (Pd d 66% and O p 30%) | C2 (Cr d 55%, O p 27% and Pd d 14%) | 0.0003, 0.0001, 0.0000 | 0.0001 | 0.0001 | 0.0000 | forbidden |
| 1.639 | V1 (Pd d 79% and O p 18%) | C4 (Cr d 67% and O p 29%) | 0.0007, 0.0001, 0.0086 | 0.0003 | 0.0001 | 0.0037 | weak |
| 1.660 | V1 (Pd d 79% and O p 18%) | C5 (Cr d 66% and O p 27%) | 0.0004, 0.0132, 0.0007 | 0.0002 | 0.0057 | 0.0003 | weak |
| 1.667 | V1 (Pd d 79% and O p 18%) | C6 (Cr d 67% and O p 28%) | 0.0002, 0.0056, 0.0048 | 0.0001 | 0.0025 | 0.0021 | weak |

At Γ:

| ΔE (eV) | From | To | r² along x, y, z (Å²) | f along x | f along y | f along z | Kind |
| --- | --- | --- | --- | --- | --- | --- | --- |
| 0.534 | V1 (Pd d 82% and O p 16%) | C1 (Cr d 54%, O p 27% and Pd d 15%) | 0.0190, 0.0095, 0.0007 | 0.0027 | 0.0013 | 0.0001 | weak |
| 0.621 | V1 (Pd d 82% and O p 16%) | C2 (Cr d 55%, O p 28% and Pd d 14%) | 0.0004, 0.0001, 0.0043 | 0.0001 | 0.0000 | 0.0007 | forbidden |
| 0.876 | V1 (Pd d 82% and O p 16%) | C3 (Cr d 67% and O p 27%) | 0.0003, 0.0037, 0.0088 | 0.0001 | 0.0009 | 0.0020 | weak |
| 0.936 | V1 (Pd d 82% and O p 16%) | C4 (Cr d 68% and O p 28%) | 0.0026, 0.0024, 0.0000 | 0.0006 | 0.0006 | 0.0000 | forbidden |
| 0.944 | V2 (Pd d 73% and O p 23%) | C1 (Cr d 54%, O p 27% and Pd d 15%) | 0.0045, 0.0039, 0.0290 | 0.0011 | 0.0010 | 0.0072 | weak |
| 0.950 | V1 (Pd d 82% and O p 16%) | C5 (Cr d 67% and O p 28%) | 0.0055, 0.0015, 0.0092 | 0.0014 | 0.0004 | 0.0023 | weak |
| 1.026 | V1 (Pd d 82% and O p 16%) | C6 (Cr d 67% and O p 29%) | 0.0002, 0.0052, 0.0026 | 0.0000 | 0.0014 | 0.0007 | weak |
| 1.031 | V2 (Pd d 73% and O p 23%) | C2 (Cr d 55%, O p 28% and Pd d 14%) | 0.0015, 0.0027, 0.0117 | 0.0004 | 0.0007 | 0.0032 | weak |
| 1.098 | V1 (Pd d 82% and O p 16%) | C7 (Cr d 66% and O p 28%) | 0.0000, 0.0014, 0.0050 | 0.0000 | 0.0004 | 0.0014 | weak |
| 1.285 | V2 (Pd d 73% and O p 23%) | C3 (Cr d 67% and O p 27%) | 0.0007, 0.0001, 0.0123 | 0.0003 | 0.0000 | 0.0042 | weak |
| 1.346 | V2 (Pd d 73% and O p 23%) | C4 (Cr d 68% and O p 28%) | 0.0003, 0.0005, 0.0005 | 0.0001 | 0.0002 | 0.0002 | forbidden |
| 1.360 | V2 (Pd d 73% and O p 23%) | C5 (Cr d 67% and O p 28%) | 0.0005, 0.0000, 0.0021 | 0.0002 | 0.0000 | 0.0008 | forbidden |

The lowest transition, at (0, 0, 0.5), goes from Pd d 82% and O p 16% to Cr d 54%, O p 27% and Pd d 15%. It is weak, with f = 0.002 along x. None of the transitions listed is allowed.

#### The spectrum

These are rows of VASP's imaginary part, every 0.1 eV and then every 0.5, on the 6×4×2 mesh, from just under the gap, before any shift.

```
  frequency dependent IMAGINARY DIELECTRIC FUNCTION (independent particle, no local field effects) density-density
     E(ev)      X         Y         Z
    0.300000    0.000014    0.000047    0.000044
    0.400000    0.000338    0.000560    0.000278
    0.500000    0.005555    0.006803    0.003909
    0.600000    0.016132    0.016991    0.013310
    0.700000    0.011825    0.007890    0.012709
    0.800000    0.004633    0.006440    0.013362
    0.900000    0.023307    0.048879    0.094606
    1.000000    0.055284    0.102232    0.194870
    1.100000    0.056608    0.097182    0.161669
    1.200000    0.048117    0.095599    0.134988
    1.300000    0.026796    0.087797    0.147000
    1.400000    0.032897    0.198548    0.220350
    1.500000    0.071949    0.528360    0.315132
    1.600000    0.134296    0.816543    0.387264
    1.700000    0.152718    0.729038    0.323435
    1.800000    0.133412    0.454037    0.315014
    1.900000    0.159182    0.628177    0.598558
    2.000000    0.209587    1.338790    0.925367
    2.100000    0.204628    1.697176    0.933987
    2.200000    0.163404    1.341364    0.665943
    2.300000    0.265964    1.169031    0.900621
    2.400000    0.478408    1.464326    1.477169
    2.500000    0.530795    1.958189    2.111140
    2.600000    0.504236    2.326099    2.173883
    2.700000    0.629749    2.810891    2.616905
    2.800000    0.785459    2.492902    2.786561
    2.900000    0.902623    2.275464    1.930199
    3.000000    1.411991    2.580269    1.422900
    3.100000    2.679116    2.403866    1.643629
    3.200000    2.358460    2.088128    1.929185
    3.300000    2.794706    2.422182    3.148563
    3.400000    3.129158    3.215789    5.165891
    3.500000    3.205125    3.051850    5.956828
    3.600000    3.681371    2.735745    5.146632
    3.700000    4.793501    3.557285    5.317015
    3.800000    5.743698    4.366467    5.633740
    3.900000    4.738168    4.220373    4.991912
    4.000000    3.178296    3.380812    3.548033
    4.100000    2.587302    2.788534    3.070167
    4.200000    2.674216    2.411147    3.265937
    4.300000    3.514726    2.310382    3.727245
    4.400000    3.933230    2.160398    3.941683
    4.500000    3.903746    2.135584    3.561695
    4.600000    3.220236    2.234738    3.060821
    4.700000    3.052040    2.333819    2.700597
    4.800000    3.562651    2.709695    3.455177
    4.900000    3.573754    3.002073    4.469571
    5.000000    3.465260    2.734427    4.232853
    5.100000    3.355752    2.204926    3.546734
    5.200000    3.351649    2.152337    2.935388
    5.300000    3.048294    2.482525    3.058143
    5.400000    3.156063    2.854339    3.560985
    5.500000    3.411685    3.177071    3.524641
    5.600000    3.513184    3.641931    3.170303
    5.700000    3.472042    3.583649    3.203439
    5.800000    3.397908    3.498405    3.785011
    5.900000    3.440183    3.536709    3.803997
    6.000000    3.218082    3.156626    3.183101
    6.100000    2.857335    3.172880    2.967177
    6.200000    2.405704    3.529063    2.681273
    6.300000    1.940973    3.516357    2.402775
    6.400000    2.397385    3.572146    2.778306
    6.500000    3.281324    3.302501    3.278484
    6.600000    3.670510    3.322037    3.434760
    6.700000    4.220789    4.159246    3.893189
    6.800000    4.863692    4.553905    4.467301
    6.900000    4.852967    4.518968    4.799231
    7.000000    4.520317    4.665683    4.680377
    7.100000    4.121835    4.157540    3.920968
    7.200000    3.735734    3.120293    3.545595
    7.300000    3.408871    2.709241    3.489040
    7.400000    3.290132    2.738798    3.326651
    7.500000    3.314750    2.998555    3.086882
    7.600000    3.379341    3.128150    3.114776
    7.700000    2.999870    2.907972    3.075075
    7.800000    2.458063    2.585330    2.431245
    7.900000    2.198032    2.318440    1.962437
    8.000000    1.859957    2.071817    1.790852
    8.100000    1.650619    1.987142    1.787368
    8.200000    1.560799    1.992631    1.956296
    8.300000    1.708896    1.978368    2.196305
    8.400000    1.943234    2.118281    2.272117
    8.500000    1.998483    2.317037    2.336249
    8.600000    2.045651    2.576182    2.364904
    8.700000    2.047323    2.741078    2.179467
    8.800000    1.861234    2.417599    1.722057
    8.900000    1.672032    1.899268    1.437730
    9.000000    1.547828    1.515476    1.273504
    9.100000    1.658797    1.388354    1.255152
    9.200000    1.526055    1.266408    1.187911
    9.300000    1.052775    1.171682    1.041253
    9.400000    0.943798    1.169107    1.001150
    9.500000    1.019284    1.178866    1.034210
    9.600000    1.103019    1.180468    1.029171
    9.700000    1.164286    1.170081    0.985370
    9.800000    1.217080    1.141820    0.971137
    9.900000    1.194693    1.166689    1.006884
   10.000000    1.316888    1.243174    1.109170
   10.100000    1.290593    1.190806    1.112833
   10.200000    1.112305    1.060199    1.034895
   10.300000    1.121866    1.020380    1.029844
   10.400000    1.162965    0.980804    1.013308
   10.500000    1.256994    1.019021    1.057815
   11.000000    1.305291    1.084809    1.205386
   11.500000    1.208564    1.061831    1.100415
   12.000000    1.194392    1.070833    1.049233
   12.500000    1.162555    0.920154    1.131563
   13.000000    1.072501    0.837473    1.030231
   13.500000    0.928755    0.808553    1.022630
   14.000000    0.896889    0.832979    0.944767
   14.500000    0.842046    0.834903    0.895587
   15.000000    0.858902    0.850787    0.868251
   15.500000    0.742888    0.944157    0.869621
   16.000000    0.736556    0.933776    0.850685
   16.500000    0.813938    0.901742    0.869994
   17.000000    0.775158    0.853437    0.771013
   17.500000    0.744648    1.013792    0.753973
   18.000000    0.742347    0.816017    0.731656
   18.500000    0.823967    0.887342    0.824869
   19.000000    0.854545    0.935976    0.932115
   19.500000    1.044930    1.156959    1.018889
   20.000000    1.403555    1.415753    1.252705
   20.500000    1.660622    1.581612    1.376235
   21.000000    1.764866    1.653362    1.433968
   21.500000    1.787068    1.644420    1.662212
   22.000000    2.104223    1.708237    1.954726
   22.500000    2.175872    2.206257    1.973626
   23.000000    2.143442    2.044023    2.207917
```

Every transition under 30 eV was moved up by the 1.223 eV that brings the gap to HSE06's, with its dipole kept, and ε₁ was found again. That takes the mean static permittivity from 4.50 to 3.83, with principal values from 3.64 to 4.06.

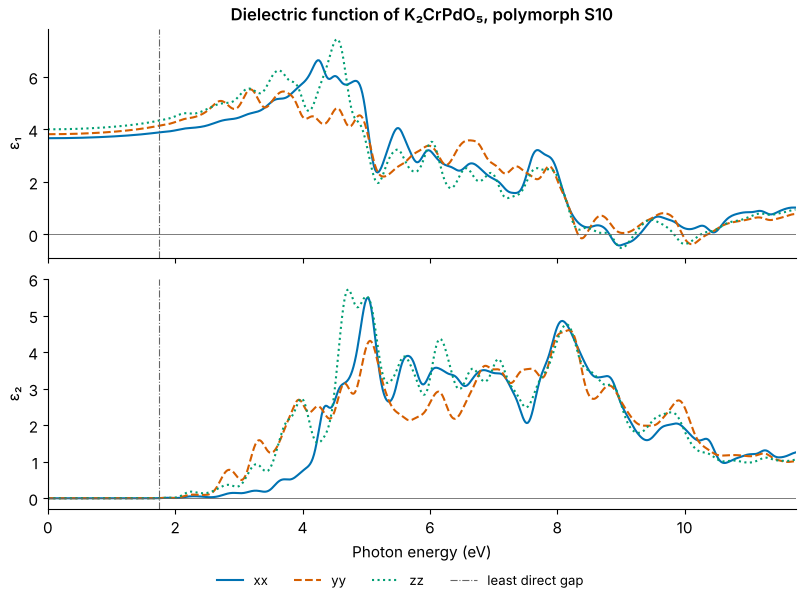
The real (top) and imaginary (bottom) diagonal parts of the dielectric tensor from independent transitions in r²SCAN+rVV10, moved up by 1.22 eV to HSE06's gap, smoothed by 0.05 eV.

The table gives the tensor that results, in the axes above, each value as a mean over 0.02 eV. The complex index is n + ik = √ε, the absorption coefficient is α = 4πk/λ, and the reflectance face on is |(√ε − 1)/(√ε + 1)|². In the table n, k and α are those of the mean of the tensor's diagonal, and R is the mean over its three principal polarisations.

| Energy (eV) | ε₁ xx | ε₁ yy | ε₁ zz | ε₁ xy | ε₁ xz | ε₁ yz | ε₂ xx | ε₂ yy | ε₂ zz | ε₂ xy | ε₂ xz | ε₂ yz | n | k | α (1/µm) | R (%) |
| --- | --- | --- | --- | --- | --- | --- | --- | --- | --- | --- | --- | --- | --- | --- | --- | --- |
| 0.0 | 3.67 | 3.82 | 4.01 | -0.03 | 0.06 | 0.11 | 0.00 | 0.00 | 0.00 | 0.00 | 0.00 | 0.00 | 1.957 | 0.000 | 0.00 | 10.5 |
| 0.5 | 3.68 | 3.84 | 4.03 | -0.03 | 0.06 | 0.12 | 0.00 | 0.00 | 0.00 | 0.00 | 0.00 | 0.00 | 1.962 | 0.000 | 0.00 | 10.5 |
| 0.8 | 3.71 | 3.87 | 4.06 | -0.03 | 0.07 | 0.12 | 0.00 | 0.00 | 0.00 | 0.00 | 0.00 | 0.00 | 1.970 | 0.000 | 0.00 | 10.7 |
| 0.9 | 3.72 | 3.89 | 4.08 | -0.03 | 0.07 | 0.12 | 0.00 | 0.00 | 0.00 | 0.00 | 0.00 | 0.00 | 1.974 | 0.000 | 0.00 | 10.7 |
| 1.0 | 3.73 | 3.91 | 4.10 | -0.03 | 0.07 | 0.12 | 0.00 | 0.00 | 0.00 | 0.00 | 0.00 | 0.00 | 1.978 | 0.000 | 0.00 | 10.8 |
| 1.1 | 3.74 | 3.93 | 4.12 | -0.03 | 0.07 | 0.12 | 0.00 | 0.00 | 0.00 | 0.00 | 0.00 | 0.00 | 1.982 | 0.000 | 0.00 | 10.8 |
| 1.2 | 3.76 | 3.95 | 4.14 | -0.03 | 0.07 | 0.13 | 0.00 | 0.00 | 0.00 | 0.00 | 0.00 | 0.00 | 1.987 | 0.000 | 0.00 | 10.9 |
| 1.3 | 3.78 | 3.97 | 4.17 | -0.03 | 0.08 | 0.13 | 0.00 | 0.00 | 0.00 | 0.00 | 0.00 | 0.00 | 1.993 | 0.000 | 0.00 | 11.0 |
| 1.4 | 3.80 | 4.00 | 4.20 | -0.03 | 0.08 | 0.13 | 0.00 | 0.00 | 0.00 | 0.00 | 0.00 | 0.00 | 2.000 | 0.000 | 0.00 | 11.1 |
| 1.5 | 3.82 | 4.04 | 4.23 | -0.03 | 0.08 | 0.13 | 0.00 | 0.00 | 0.00 | 0.00 | 0.00 | 0.00 | 2.007 | 0.000 | 0.00 | 11.2 |
| 1.6 | 3.85 | 4.07 | 4.27 | -0.03 | 0.09 | 0.14 | 0.00 | 0.00 | 0.00 | 0.00 | 0.00 | 0.00 | 2.016 | 0.000 | 0.00 | 11.3 |
| 1.7 | 3.88 | 4.12 | 4.32 | -0.03 | 0.09 | 0.14 | 0.00 | 0.00 | 0.00 | 0.00 | 0.00 | 0.00 | 2.026 | 0.000 | 0.00 | 11.5 |
| 1.8 | 3.90 | 4.16 | 4.37 | -0.02 | 0.10 | 0.15 | 0.01 | 0.02 | 0.01 | -0.01 | -0.01 | 0.00 | 2.035 | 0.003 | 0.06 | 11.6 |
| 1.9 | 3.92 | 4.21 | 4.41 | -0.01 | 0.12 | 0.16 | 0.01 | 0.01 | 0.01 | -0.01 | 0.00 | 0.00 | 2.045 | 0.003 | 0.06 | 11.8 |
| 2.0 | 3.96 | 4.28 | 4.49 | 0.00 | 0.14 | 0.18 | 0.01 | 0.00 | 0.01 | 0.00 | 0.00 | 0.00 | 2.060 | 0.002 | 0.03 | 12.0 |
| 2.1 | 4.02 | 4.37 | 4.61 | 0.00 | 0.17 | 0.20 | 0.02 | 0.03 | 0.07 | 0.01 | 0.03 | 0.03 | 2.082 | 0.009 | 0.20 | 12.3 |
| 2.2 | 4.05 | 4.43 | 4.63 | -0.01 | 0.15 | 0.17 | 0.05 | 0.10 | 0.18 | 0.03 | 0.08 | 0.08 | 2.090 | 0.026 | 0.59 | 12.4 |
| 2.3 | 4.07 | 4.46 | 4.59 | -0.03 | 0.11 | 0.13 | 0.06 | 0.10 | 0.18 | 0.03 | 0.07 | 0.06 | 2.091 | 0.027 | 0.62 | 12.5 |
| 2.4 | 4.10 | 4.55 | 4.66 | -0.03 | 0.10 | 0.13 | 0.05 | 0.09 | 0.13 | 0.00 | 0.05 | 0.04 | 2.107 | 0.022 | 0.54 | 12.7 |
| 2.5 | 4.15 | 4.69 | 4.78 | -0.01 | 0.13 | 0.12 | 0.03 | 0.09 | 0.14 | -0.01 | 0.03 | 0.02 | 2.130 | 0.020 | 0.51 | 13.0 |
| 2.6 | 4.23 | 4.92 | 4.90 | 0.00 | 0.16 | 0.13 | 0.03 | 0.16 | 0.20 | 0.00 | 0.03 | -0.01 | 2.165 | 0.029 | 0.78 | 13.5 |
| 2.7 | 4.32 | 5.13 | 4.98 | 0.03 | 0.20 | 0.18 | 0.06 | 0.44 | 0.30 | 0.01 | 0.06 | -0.06 | 2.194 | 0.061 | 1.66 | 14.0 |
| 2.8 | 4.38 | 5.00 | 5.01 | 0.04 | 0.20 | 0.28 | 0.12 | 0.79 | 0.38 | 0.06 | 0.13 | -0.02 | 2.192 | 0.098 | 2.78 | 14.0 |
| 2.9 | 4.40 | 4.76 | 5.03 | -0.01 | 0.15 | 0.29 | 0.15 | 0.77 | 0.35 | 0.09 | 0.15 | 0.10 | 2.177 | 0.097 | 2.86 | 13.8 |
| 3.0 | 4.44 | 4.82 | 5.26 | -0.05 | 0.14 | 0.21 | 0.14 | 0.50 | 0.29 | 0.06 | 0.11 | 0.12 | 2.201 | 0.071 | 2.15 | 14.1 |
| 3.1 | 4.55 | 5.36 | 5.55 | -0.02 | 0.19 | 0.25 | 0.15 | 0.52 | 0.52 | 0.03 | 0.12 | 0.08 | 2.272 | 0.087 | 2.73 | 15.1 |
| 3.2 | 4.63 | 5.61 | 5.56 | 0.00 | 0.19 | 0.26 | 0.20 | 1.19 | 0.87 | 0.05 | 0.19 | 0.20 | 2.301 | 0.163 | 5.30 | 15.7 |
| 3.3 | 4.68 | 5.16 | 5.36 | 0.00 | 0.13 | 0.10 | 0.21 | 1.67 | 0.97 | 0.05 | 0.20 | 0.23 | 2.260 | 0.211 | 7.04 | 15.4 |
| 3.4 | 4.80 | 4.76 | 5.43 | 0.01 | 0.14 | 0.04 | 0.17 | 1.45 | 0.71 | 0.06 | 0.13 | 0.10 | 2.242 | 0.173 | 5.95 | 15.1 |
| 3.5 | 5.04 | 5.00 | 5.97 | 0.02 | 0.22 | 0.09 | 0.22 | 1.18 | 0.80 | 0.05 | 0.16 | -0.03 | 2.316 | 0.158 | 5.61 | 16.0 |
| 3.6 | 5.18 | 5.33 | 6.28 | 0.11 | 0.26 | 0.31 | 0.44 | 1.38 | 1.33 | 0.08 | 0.21 | -0.07 | 2.376 | 0.221 | 8.08 | 17.0 |
| 3.7 | 5.17 | 5.49 | 6.18 | 0.12 | 0.24 | 0.41 | 0.54 | 1.83 | 2.00 | 0.26 | 0.33 | 0.17 | 2.388 | 0.305 | 11.42 | 17.5 |
| 3.8 | 5.29 | 5.34 | 5.79 | -0.07 | 0.17 | 0.22 | 0.50 | 2.22 | 2.16 | 0.33 | 0.27 | 0.29 | 2.365 | 0.343 | 13.23 | 17.5 |
| 3.9 | 5.55 | 5.07 | 5.83 | -0.13 | 0.39 | 0.18 | 0.59 | 2.72 | 2.48 | 0.26 | 0.30 | 0.20 | 2.377 | 0.406 | 16.04 | 18.1 |
| 4.0 | 5.75 | 4.38 | 5.12 | -0.14 | 0.33 | 0.12 | 0.75 | 2.63 | 2.87 | 0.26 | 0.64 | 0.33 | 2.300 | 0.453 | 18.38 | 17.6 |
| 4.1 | 6.01 | 4.46 | 4.55 | -0.21 | 0.11 | -0.17 | 0.87 | 2.26 | 2.13 | 0.32 | 0.63 | 0.08 | 2.270 | 0.386 | 16.05 | 16.7 |
| 4.2 | 6.59 | 4.51 | 5.11 | -0.36 | 0.25 | 0.13 | 1.22 | 2.53 | 1.47 | 0.28 | 0.67 | -0.35 | 2.354 | 0.370 | 15.74 | 17.6 |
| 4.3 | 6.64 | 4.17 | 5.86 | -0.39 | 0.05 | 0.63 | 2.45 | 2.48 | 1.57 | 0.21 | 1.22 | -0.18 | 2.400 | 0.451 | 19.68 | 18.8 |
| 4.4 | 5.74 | 4.26 | 6.50 | -0.54 | -0.72 | 0.77 | 2.49 | 2.14 | 1.82 | 0.11 | 1.07 | 0.12 | 2.388 | 0.450 | 20.07 | 18.6 |
| 4.5 | 6.16 | 4.81 | 7.45 | -0.48 | -0.77 | 0.90 | 2.58 | 2.27 | 2.76 | -0.08 | 0.59 | 0.54 | 2.529 | 0.502 | 22.91 | 20.2 |
| 4.6 | 5.78 | 4.78 | 7.40 | -0.41 | -0.65 | 0.50 | 3.15 | 3.07 | 4.72 | -0.08 | 0.53 | 0.93 | 2.550 | 0.715 | 33.33 | 21.9 |
| 4.7 | 5.68 | 4.06 | 5.69 | -0.57 | -0.92 | 0.26 | 3.17 | 3.16 | 5.94 | -0.16 | 0.67 | 0.94 | 2.420 | 0.845 | 40.25 | 22.0 |
| 4.8 | 5.85 | 4.21 | 4.35 | -0.45 | -1.45 | 0.00 | 3.52 | 2.72 | 5.33 | -0.54 | 0.27 | 1.01 | 2.341 | 0.823 | 40.06 | 21.3 |
| 4.9 | 5.85 | 4.67 | 4.32 | -0.02 | -1.49 | -0.38 | 4.48 | 3.32 | 5.21 | -0.58 | -0.68 | 1.02 | 2.401 | 0.903 | 44.86 | 22.5 |
| 5.0 | 4.63 | 4.13 | 3.53 | 0.20 | -0.52 | -0.71 | 5.67 | 4.23 | 5.63 | -0.25 | -1.38 | 0.54 | 2.313 | 1.119 | 56.72 | 24.2 |
| 5.1 | 2.60 | 2.91 | 2.29 | 0.02 | 0.44 | -0.47 | 5.12 | 4.36 | 5.24 | -0.01 | -0.86 | 0.32 | 2.019 | 1.215 | 62.80 | 23.9 |
| 5.2 | 2.27 | 2.22 | 1.81 | -0.14 | 0.53 | -0.64 | 3.43 | 3.56 | 3.85 | -0.11 | -0.20 | 0.28 | 1.772 | 1.019 | 53.72 | 19.3 |
| 5.3 | 2.97 | 2.19 | 2.56 | -0.07 | 0.37 | -0.62 | 2.66 | 2.91 | 3.08 | -0.25 | 0.19 | -0.19 | 1.795 | 0.804 | 43.18 | 15.4 |
| 5.4 | 3.70 | 2.37 | 3.09 | 0.12 | 0.12 | -0.15 | 2.62 | 2.48 | 3.22 | -0.21 | 0.31 | -0.41 | 1.895 | 0.732 | 40.08 | 15.1 |
| 5.5 | 4.21 | 2.60 | 3.33 | 0.17 | 0.09 | 0.23 | 3.28 | 2.33 | 3.58 | 0.05 | 0.46 | -0.22 | 1.993 | 0.768 | 42.83 | 16.4 |
| 5.6 | 3.64 | 2.71 | 2.84 | -0.07 | -0.34 | 0.35 | 3.93 | 2.20 | 3.99 | 0.19 | 0.63 | 0.09 | 1.952 | 0.864 | 49.02 | 17.4 |
| 5.7 | 3.11 | 2.99 | 2.43 | -0.26 | -0.68 | 0.24 | 3.92 | 2.11 | 3.63 | 0.03 | 0.25 | 0.40 | 1.889 | 0.852 | 49.23 | 17.0 |
| 5.8 | 2.61 | 3.14 | 2.34 | -0.22 | -0.43 | -0.05 | 3.42 | 2.23 | 3.20 | -0.15 | -0.07 | 0.37 | 1.830 | 0.807 | 47.43 | 15.8 |
| 5.9 | 3.07 | 3.30 | 2.79 | -0.06 | -0.33 | 0.05 | 3.00 | 2.29 | 2.72 | -0.25 | 0.07 | 0.18 | 1.885 | 0.708 | 42.32 | 14.7 |
| 6.0 | 3.27 | 3.42 | 3.64 | 0.13 | -0.39 | 0.27 | 3.46 | 2.61 | 3.16 | -0.06 | 0.05 | 0.39 | 2.008 | 0.766 | 46.59 | 16.7 |
| 6.1 | 2.89 | 3.19 | 3.31 | -0.08 | -0.47 | 0.06 | 3.60 | 2.94 | 4.32 | 0.14 | 0.03 | 0.82 | 1.989 | 0.909 | 56.23 | 18.4 |
| 6.2 | 2.69 | 2.68 | 2.21 | -0.22 | -0.43 | -0.51 | 3.51 | 2.87 | 4.37 | -0.02 | -0.16 | 0.72 | 1.859 | 0.964 | 60.57 | 18.6 |
| 6.3 | 2.60 | 2.64 | 1.71 | -0.11 | -0.29 | -0.56 | 3.38 | 2.31 | 3.72 | -0.10 | -0.13 | 0.27 | 1.763 | 0.890 | 56.83 | 16.9 |
| 6.4 | 2.48 | 3.12 | 1.86 | -0.11 | -0.29 | -0.33 | 3.38 | 2.12 | 3.04 | 0.04 | -0.05 | 0.11 | 1.770 | 0.804 | 52.18 | 15.5 |
| 6.5 | 2.41 | 3.50 | 2.43 | -0.27 | -0.31 | -0.17 | 3.08 | 2.38 | 2.96 | -0.01 | -0.05 | 0.23 | 1.834 | 0.765 | 50.41 | 15.3 |
| 6.6 | 2.71 | 3.60 | 2.58 | -0.24 | -0.33 | -0.28 | 3.08 | 2.77 | 3.44 | -0.13 | 0.04 | 0.38 | 1.903 | 0.813 | 54.41 | 16.6 |
| 6.7 | 2.70 | 3.58 | 2.11 | -0.22 | -0.57 | -0.43 | 3.36 | 3.09 | 3.60 | -0.09 | 0.03 | 0.29 | 1.892 | 0.885 | 60.09 | 17.9 |
| 6.8 | 2.50 | 3.38 | 1.99 | -0.37 | -0.63 | -0.34 | 3.51 | 3.56 | 3.24 | -0.18 | -0.30 | 0.24 | 1.864 | 0.922 | 63.55 | 18.1 |
| 6.9 | 2.25 | 2.84 | 2.28 | -0.23 | -0.37 | -0.49 | 3.50 | 3.64 | 3.16 | -0.46 | -0.40 | 0.45 | 1.828 | 0.939 | 65.67 | 17.8 |
| 7.0 | 2.12 | 2.70 | 2.40 | 0.03 | -0.34 | -0.86 | 3.42 | 3.49 | 3.64 | -0.40 | -0.28 | 0.25 | 1.825 | 0.964 | 68.36 | 18.5 |
| 7.1 | 1.99 | 2.46 | 1.69 | 0.10 | -0.36 | -0.89 | 3.43 | 3.57 | 3.89 | -0.28 | -0.33 | -0.19 | 1.763 | 1.030 | 74.11 | 19.4 |
| 7.2 | 1.66 | 2.26 | 1.32 | 0.19 | -0.35 | -0.64 | 3.30 | 3.24 | 3.31 | -0.15 | -0.37 | -0.42 | 1.652 | 0.993 | 72.46 | 18.0 |
| 7.3 | 1.58 | 2.57 | 1.47 | 0.13 | -0.29 | -0.51 | 2.92 | 3.11 | 3.01 | 0.12 | -0.45 | -0.54 | 1.646 | 0.915 | 67.68 | 16.2 |
| 7.4 | 1.55 | 2.60 | 1.49 | -0.20 | -0.19 | -0.11 | 2.55 | 3.47 | 2.77 | 0.19 | -0.45 | -0.74 | 1.637 | 0.895 | 67.11 | 15.4 |
| 7.5 | 2.07 | 2.35 | 1.88 | -0.40 | -0.14 | 0.29 | 1.97 | 3.53 | 2.41 | -0.02 | -0.36 | -0.32 | 1.655 | 0.797 | 60.56 | 13.7 |
| 7.6 | 3.02 | 2.23 | 2.45 | -0.41 | -0.25 | 0.07 | 2.22 | 3.57 | 2.66 | -0.26 | -0.32 | 0.05 | 1.786 | 0.788 | 60.73 | 14.8 |
| 7.7 | 3.28 | 2.02 | 2.55 | -0.25 | -0.33 | -0.16 | 3.12 | 3.40 | 3.19 | -0.45 | -0.48 | 0.04 | 1.841 | 0.878 | 68.55 | 16.7 |
| 7.8 | 3.02 | 2.44 | 2.43 | -0.06 | -0.20 | -0.33 | 3.59 | 3.23 | 3.40 | -0.42 | -0.65 | -0.10 | 1.861 | 0.915 | 72.37 | 17.4 |
| 7.9 | 2.98 | 2.68 | 2.53 | 0.00 | -0.02 | -0.23 | 4.05 | 3.95 | 3.76 | -0.28 | -0.71 | -0.44 | 1.938 | 1.012 | 81.04 | 19.6 |
| 8.0 | 2.45 | 2.07 | 2.27 | -0.16 | 0.21 | 0.23 | 4.78 | 4.52 | 4.35 | -0.23 | -0.59 | -0.38 | 1.916 | 1.187 | 96.26 | 22.7 |
| 8.1 | 1.55 | 1.51 | 1.64 | -0.22 | 0.17 | 0.23 | 4.89 | 4.53 | 4.75 | -0.49 | -0.38 | 0.10 | 1.809 | 1.306 | 107.18 | 24.5 |
| 8.2 | 0.89 | 0.97 | 0.76 | 0.00 | 0.09 | -0.19 | 4.61 | 4.65 | 4.77 | -0.66 | -0.47 | 0.11 | 1.678 | 1.394 | 115.84 | 26.2 |
| 8.3 | 0.51 | 0.08 | 0.13 | 0.32 | 0.30 | -0.19 | 4.21 | 4.34 | 4.10 | -0.61 | -0.44 | -0.23 | 1.494 | 1.412 | 118.79 | 27.0 |
| 8.4 | 0.30 | -0.24 | 0.24 | 0.44 | 0.22 | 0.08 | 3.82 | 3.33 | 3.58 | -0.33 | -0.18 | -0.23 | 1.356 | 1.319 | 112.28 | 25.6 |
| 8.5 | 0.25 | 0.21 | 0.26 | 0.34 | 0.04 | 0.10 | 3.48 | 2.75 | 3.50 | -0.17 | -0.25 | -0.09 | 1.322 | 1.227 | 105.74 | 23.3 |
| 8.6 | 0.36 | 0.62 | 0.11 | 0.27 | 0.02 | 0.16 | 3.29 | 2.69 | 3.37 | -0.17 | -0.34 | -0.05 | 1.323 | 1.178 | 102.68 | 22.0 |
| 8.7 | 0.33 | 0.76 | 0.04 | 0.33 | 0.04 | 0.14 | 3.32 | 2.94 | 3.14 | -0.08 | -0.47 | 0.12 | 1.328 | 1.179 | 103.97 | 22.2 |
| 8.8 | 0.12 | 0.55 | 0.10 | 0.12 | 0.17 | 0.03 | 3.38 | 3.12 | 3.08 | 0.05 | -0.57 | 0.25 | 1.315 | 1.215 | 108.33 | 22.9 |
| 8.9 | -0.37 | 0.18 | -0.25 | 0.01 | 0.37 | -0.22 | 3.13 | 3.00 | 3.14 | -0.15 | -0.55 | 0.24 | 1.214 | 1.273 | 114.80 | 25.2 |
| 9.0 | -0.43 | 0.04 | -0.59 | 0.08 | 0.46 | -0.31 | 2.55 | 2.65 | 2.59 | -0.26 | -0.41 | 0.05 | 1.071 | 1.213 | 110.68 | 25.5 |
| 9.1 | -0.32 | 0.06 | -0.38 | 0.21 | 0.52 | -0.29 | 2.26 | 2.38 | 2.04 | -0.33 | -0.38 | -0.04 | 1.006 | 1.107 | 102.11 | 23.2 |
| 9.2 | -0.22 | 0.17 | -0.03 | 0.41 | 0.61 | -0.28 | 1.93 | 2.12 | 1.81 | -0.25 | -0.24 | -0.16 | 0.981 | 0.995 | 92.82 | 20.7 |
| 9.3 | 0.02 | 0.37 | 0.28 | 0.43 | 0.62 | -0.18 | 1.69 | 1.99 | 1.77 | -0.03 | -0.12 | -0.22 | 1.014 | 0.897 | 84.52 | 18.4 |
| 9.4 | 0.33 | 0.53 | 0.53 | 0.32 | 0.62 | -0.13 | 1.56 | 1.99 | 1.90 | 0.05 | 0.03 | -0.25 | 1.081 | 0.841 | 80.08 | 16.2 |
| 9.5 | 0.62 | 0.63 | 0.58 | 0.27 | 0.54 | -0.03 | 1.66 | 1.98 | 2.15 | 0.06 | 0.17 | -0.27 | 1.147 | 0.840 | 80.93 | 14.9 |
| 9.6 | 0.70 | 0.80 | 0.44 | 0.25 | 0.45 | 0.01 | 1.89 | 2.07 | 2.26 | 0.14 | 0.25 | -0.19 | 1.188 | 0.873 | 84.94 | 15.2 |
| 9.7 | 0.60 | 0.81 | 0.33 | 0.09 | 0.32 | 0.00 | 2.00 | 2.28 | 2.33 | 0.17 | 0.34 | -0.20 | 1.195 | 0.921 | 90.58 | 16.1 |
| 9.8 | 0.54 | 0.73 | 0.12 | 0.01 | 0.12 | 0.06 | 2.02 | 2.50 | 2.36 | 0.04 | 0.30 | -0.24 | 1.184 | 0.970 | 96.36 | 17.1 |
| 9.9 | 0.38 | 0.34 | -0.23 | 0.05 | 0.05 | 0.18 | 2.06 | 2.74 | 2.26 | -0.05 | 0.15 | -0.21 | 1.124 | 1.048 | 105.16 | 19.9 |
| 10.0 | 0.22 | -0.19 | -0.40 | 0.11 | 0.12 | 0.24 | 1.91 | 2.52 | 1.82 | -0.08 | 0.06 | -0.04 | 0.991 | 1.052 | 106.67 | 22.1 |
| 10.1 | 0.19 | -0.41 | -0.28 | 0.18 | 0.17 | 0.12 | 1.72 | 2.02 | 1.49 | -0.09 | 0.06 | 0.06 | 0.890 | 0.979 | 100.26 | 21.9 |
| 10.2 | 0.28 | -0.28 | -0.09 | 0.28 | 0.24 | 0.07 | 1.56 | 1.58 | 1.30 | -0.05 | 0.07 | 0.02 | 0.851 | 0.868 | 89.78 | 19.5 |
| 10.3 | 0.37 | -0.06 | 0.08 | 0.33 | 0.32 | 0.08 | 1.62 | 1.41 | 1.26 | 0.15 | 0.24 | 0.08 | 0.884 | 0.808 | 84.34 | 17.9 |
| 10.4 | 0.10 | 0.04 | 0.11 | 0.08 | 0.06 | -0.09 | 1.61 | 1.30 | 1.21 | 0.27 | 0.43 | 0.11 | 0.854 | 0.804 | 84.77 | 16.9 |
| 10.5 | 0.08 | 0.20 | 0.18 | -0.01 | -0.15 | -0.13 | 1.14 | 1.18 | 1.07 | 0.06 | 0.21 | -0.10 | 0.804 | 0.703 | 74.79 | 14.3 |
| 10.6 | 0.42 | 0.35 | 0.35 | 0.08 | -0.07 | 0.01 | 0.94 | 1.17 | 1.00 | 0.02 | 0.05 | -0.16 | 0.859 | 0.603 | 64.74 | 10.0 |
| 10.7 | 0.67 | 0.44 | 0.47 | 0.13 | 0.01 | 0.10 | 1.00 | 1.18 | 1.03 | 0.04 | 0.06 | -0.09 | 0.926 | 0.577 | 62.54 | 8.6 |
| 10.8 | 0.77 | 0.49 | 0.51 | 0.13 | 0.00 | 0.09 | 1.09 | 1.18 | 1.04 | 0.12 | 0.11 | -0.01 | 0.959 | 0.575 | 62.98 | 8.2 |
| 10.9 | 0.83 | 0.52 | 0.56 | 0.05 | -0.05 | 0.04 | 1.14 | 1.17 | 1.00 | 0.14 | 0.10 | 0.01 | 0.978 | 0.564 | 62.33 | 7.6 |
| 11.0 | 0.85 | 0.57 | 0.65 | 0.03 | -0.08 | 0.01 | 1.21 | 1.15 | 0.97 | 0.10 | 0.05 | -0.03 | 1.000 | 0.556 | 61.95 | 7.2 |
| 11.1 | 0.86 | 0.64 | 0.76 | 0.04 | -0.09 | 0.03 | 1.19 | 1.16 | 0.99 | 0.11 | -0.01 | -0.04 | 1.023 | 0.544 | 61.21 | 6.8 |
| 11.2 | 0.93 | 0.66 | 0.81 | 0.02 | -0.05 | 0.03 | 1.28 | 1.22 | 1.09 | 0.16 | -0.10 | -0.06 | 1.058 | 0.566 | 64.22 | 7.1 |
| 11.3 | 0.77 | 0.55 | 0.75 | -0.11 | 0.06 | 0.10 | 1.33 | 1.22 | 1.12 | 0.16 | -0.12 | -0.09 | 1.023 | 0.598 | 68.51 | 8.1 |
| 11.4 | 0.77 | 0.56 | 0.75 | -0.15 | 0.11 | 0.14 | 1.14 | 1.08 | 1.05 | 0.01 | -0.04 | 0.00 | 0.995 | 0.546 | 63.12 | 7.4 |
| 11.5 | 0.91 | 0.63 | 0.81 | -0.09 | 0.10 | 0.11 | 1.11 | 1.03 | 1.03 | -0.03 | -0.01 | 0.05 | 1.025 | 0.517 | 60.28 | 6.4 |
| 11.6 | 0.99 | 0.70 | 0.87 | -0.07 | 0.10 | 0.08 | 1.15 | 0.98 | 1.01 | -0.07 | 0.02 | 0.07 | 1.050 | 0.499 | 58.72 | 5.8 |
| 11.7 | 1.03 | 0.78 | 0.94 | 0.00 | 0.08 | 0.05 | 1.24 | 1.01 | 1.05 | -0.10 | 0.03 | 0.08 | 1.083 | 0.507 | 60.14 | 5.8 |
| 12.0 | 1.00 | 0.87 | 0.96 | 0.06 | 0.09 | -0.01 | 1.32 | 1.02 | 1.22 | 0.01 | 0.08 | 0.08 | 1.109 | 0.536 | 65.16 | 6.4 |
| 12.5 | 0.84 | 0.89 | 0.83 | 0.00 | -0.02 | -0.02 | 1.26 | 0.99 | 1.12 | 0.02 | 0.11 | 0.06 | 1.066 | 0.528 | 66.95 | 6.2 |
| 13.0 | 0.89 | 0.89 | 0.90 | 0.03 | -0.01 | -0.02 | 1.23 | 1.11 | 1.08 | -0.03 | -0.01 | -0.02 | 1.082 | 0.527 | 69.50 | 6.2 |
| 13.5 | 0.88 | 0.86 | 1.00 | 0.01 | 0.00 | -0.01 | 1.12 | 0.96 | 1.11 | -0.02 | 0.04 | 0.01 | 1.076 | 0.494 | 67.60 | 5.5 |
| 14.0 | 0.84 | 0.91 | 0.90 | 0.03 | -0.03 | -0.01 | 1.16 | 0.87 | 1.03 | 0.02 | -0.01 | 0.00 | 1.057 | 0.482 | 68.41 | 5.3 |
| 14.5 | 0.82 | 1.00 | 0.89 | 0.00 | 0.00 | -0.02 | 0.95 | 0.80 | 1.04 | 0.02 | 0.00 | 0.01 | 1.050 | 0.444 | 65.27 | 4.6 |
| 15.0 | 0.86 | 1.04 | 0.87 | 0.00 | -0.02 | 0.00 | 0.93 | 0.83 | 0.96 | 0.00 | -0.02 | 0.02 | 1.052 | 0.430 | 65.40 | 4.3 |
| 15.5 | 0.91 | 1.14 | 0.92 | 0.02 | 0.05 | -0.02 | 0.88 | 0.83 | 0.90 | -0.04 | -0.05 | 0.03 | 1.074 | 0.404 | 63.45 | 3.9 |
| 16.0 | 0.95 | 1.16 | 0.97 | 0.01 | 0.02 | -0.03 | 0.89 | 0.89 | 0.93 | -0.01 | 0.03 | -0.02 | 1.094 | 0.414 | 67.11 | 4.0 |
| 16.5 | 0.94 | 1.20 | 1.02 | 0.04 | 0.02 | -0.02 | 0.76 | 0.87 | 0.86 | -0.04 | 0.02 | -0.01 | 1.094 | 0.378 | 63.28 | 3.4 |
| 17.0 | 1.07 | 1.20 | 1.04 | 0.03 | -0.01 | -0.03 | 0.74 | 0.92 | 0.87 | -0.02 | 0.02 | -0.03 | 1.117 | 0.379 | 65.29 | 3.4 |
| 17.5 | 1.15 | 1.13 | 1.04 | 0.07 | 0.00 | -0.02 | 0.86 | 0.95 | 0.91 | -0.01 | 0.01 | -0.02 | 1.125 | 0.402 | 71.35 | 3.8 |
| 18.0 | 1.10 | 1.14 | 0.98 | 0.06 | 0.00 | -0.04 | 0.76 | 0.86 | 0.82 | 0.00 | 0.01 | -0.03 | 1.100 | 0.370 | 67.53 | 3.3 |
| 18.5 | 1.17 | 1.28 | 1.08 | 0.07 | -0.03 | -0.05 | 0.76 | 0.99 | 0.83 | 0.04 | 0.00 | -0.08 | 1.147 | 0.374 | 70.04 | 3.4 |
| 19.0 | 1.24 | 1.11 | 1.16 | 0.00 | 0.02 | 0.09 | 0.74 | 0.82 | 0.71 | 0.04 | 0.01 | -0.07 | 1.133 | 0.334 | 64.34 | 2.8 |
| 19.5 | 1.32 | 1.30 | 1.31 | 0.03 | -0.01 | 0.06 | 0.78 | 0.87 | 0.79 | 0.04 | 0.00 | -0.01 | 1.195 | 0.341 | 67.45 | 3.1 |
| 20.0 | 1.43 | 1.39 | 1.39 | 0.01 | -0.01 | 0.06 | 0.81 | 0.88 | 0.86 | 0.05 | -0.02 | 0.02 | 1.233 | 0.345 | 69.84 | 3.4 |
| 20.5 | 1.58 | 1.57 | 1.43 | -0.01 | 0.04 | 0.06 | 0.89 | 1.02 | 0.93 | 0.05 | -0.01 | 0.03 | 1.288 | 0.367 | 76.19 | 4.1 |
| 21.0 | 1.72 | 1.54 | 1.50 | 0.02 | 0.01 | 0.08 | 1.13 | 1.23 | 1.15 | -0.02 | 0.03 | 0.02 | 1.333 | 0.438 | 93.28 | 5.4 |
| 21.5 | 1.56 | 1.43 | 1.44 | -0.02 | -0.03 | 0.07 | 1.73 | 1.79 | 1.54 | -0.02 | 0.06 | 0.10 | 1.363 | 0.618 | 134.69 | 8.6 |
| 22.0 | 1.35 | 1.14 | 1.24 | 0.07 | -0.03 | 0.00 | 1.70 | 1.60 | 1.46 | 0.03 | 0.01 | 0.07 | 1.277 | 0.621 | 138.50 | 8.3 |
| 22.5 | 1.16 | 1.01 | 1.26 | -0.01 | -0.02 | -0.08 | 1.87 | 1.88 | 1.66 | 0.11 | -0.07 | 0.01 | 1.281 | 0.704 | 160.45 | 10.1 |
| 23.0 | 1.14 | 0.95 | 1.21 | 0.03 | 0.11 | -0.04 | 1.92 | 1.70 | 1.75 | -0.02 | -0.09 | 0.03 | 1.265 | 0.707 | 164.92 | 10.2 |
| 23.5 | 0.79 | 1.01 | 0.86 | 0.05 | 0.10 | -0.09 | 2.09 | 1.95 | 1.99 | 0.02 | 0.08 | -0.02 | 1.241 | 0.809 | 192.75 | 12.6 |
| 24.0 | 0.32 | 0.31 | 0.70 | -0.08 | -0.08 | 0.11 | 2.23 | 2.26 | 2.06 | -0.03 | 0.10 | -0.12 | 1.156 | 0.945 | 229.96 | 16.7 |

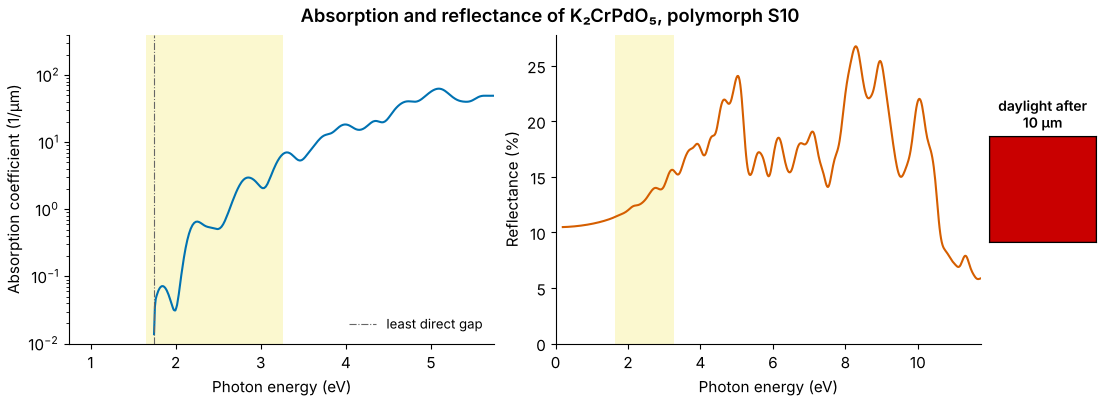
The absorption coefficient of the mean permittivity (left), and the reflectance face on as a mean over polarisations, smoothed by 0.05 eV (middle), moved up by 1.22 eV to HSE06's gap. Yellow marks the visible range. The square is the colour of daylight after 10 µm of the crystal, with no loss to reflection.

Daylight that has passed 10 µm of the crystal has the CIELAB coordinates L* 40, a* 71, b* 68, which is red. With no shift it has L* 0, a* 0, b* 0, which is black. Daylight and the eye are the CIE's standards, D65 and the observer of 1931.

These are the most prominent peaks of the mean ε₂ between bands below 12 eV, after smoothing by 0.1 eV. The shares are those of the transitions within 0.25 eV of each, by the shells on which they start and end.

| Energy (eV) | ε₂ | Largest shares |
| --- | --- | --- |
| 5.02 | 4.74 | O p → Cr d 37%, O p → O p 17% and Pd d → Cr d 13% |
| 6.16 | 3.44 | O p → Cr d 30%, O p → O p 19% and O p → Pd d 11% |
| 7.02 | 3.51 | O p → Cr d 30%, O p → O p 22% and O p → Pd d 11% |
| 8.12 | 4.60 | O p → Cr d 34% and O p → O p 21% |
| 9.82 | 2.27 | O p → Cr d 21%, O p → O p 16% and Cr d → Cr d 11% |

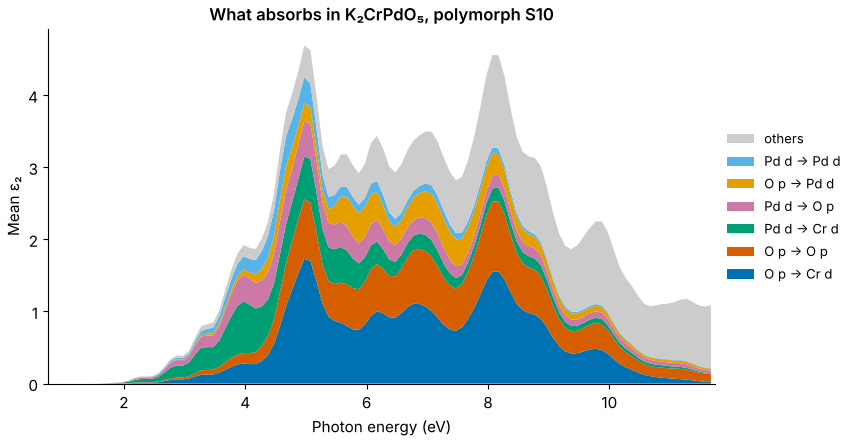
The mean ε₂, moved up by 1.22 eV to HSE06's gap, smoothed by 0.1 eV and split by the shells on which its transitions start and end. The shares are those at the coarser mesh's points, by the states' weights in the atoms' spheres.

#### Energy loss and films

A fast electron loses energy in proportion to −Im(1/ε), which peaks at a plasmon, where ε₁ passes through zero. A peak at which ε₁ stays far from zero comes from transitions between bands, and the main plasmon can lie above the range shown. Local fields, which are left out, move such peaks, and transitions above 30 eV count here only by their static part.

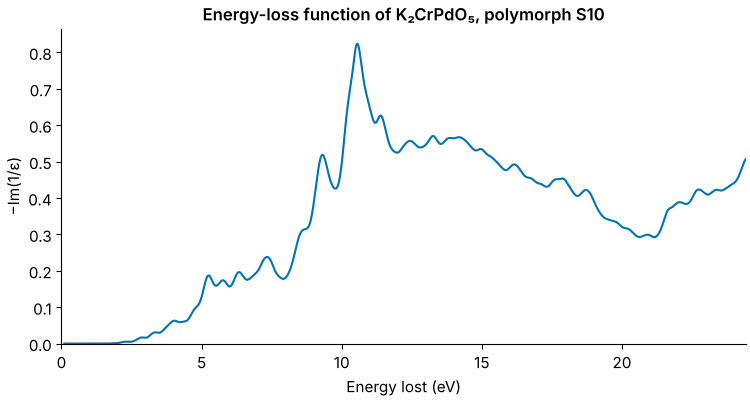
The loss function of the mean permittivity, as fast electrons would see it at small angles, moved up by 1.22 eV to HSE06's gap, smoothed by 0.1 eV.

| Peak (eV) | −Im(1/ε) | ε₁ there | ε₂ there |
| --- | --- | --- | --- |
| 9.32 | 0.52 | 0.27 | 1.81 |
| 10.56 | 0.82 | 0.29 | 1.05 |

A free-standing film of thickness d passes the share |(1 − r²) e^(iδ) / (1 − r² e^(2iδ))|² of the light, with r = (√ε − 1)/(√ε + 1) and δ = 2π √ε d/λ. The table gives it in %, for the mean permittivity.

| Wavelength (nm) | 50 nm | 200 nm | 1000 nm |
| --- | --- | --- | --- |
| 193 | 6.8 | 0.0 | 0.0 |
| 248 | 4.3 | 0.0 | 0.0 |
| 355 | 47.9 | 21.8 | 0.3 |
| 405 | 51.8 | 47.8 | 8.3 |
| 486 | 58.0 | 68.1 | 45.5 |
| 589 | 65.2 | 60.4 | 74.3 |
| 656 | 70.4 | 76.2 | 74.1 |
| 1064 | 85.6 | 78.1 | 76.6 |
| 1550 | 92.5 | 65.2 | 65.6 |
| 2500 | 97.0 | 73.2 | 66.6 |

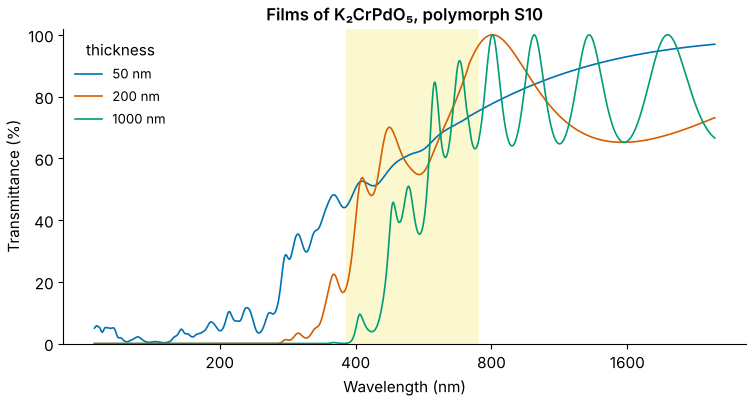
The transmittance of free-standing films of fine grains, with their interference fringes, moved up by 1.22 eV to HSE06's gap. Yellow marks the visible range.

#### Refractive index

Under the gap the principal indices are the roots of the tensor's eigenvalues, and the birefringence is the greatest less the least. The lattice's part, which lowers the index in the infrared, is left out.

| Wavelength (nm) | Least | Middle | Greatest | Mean | Birefringence |
| --- | --- | --- | --- | --- | --- |
| 1064 | 1.931 | 1.975 | 2.049 | 1.985 | 0.119 |
| 1550 | 1.918 | 1.959 | 2.031 | 1.969 | 0.113 |
| 2500 | 1.912 | 1.951 | 2.022 | 1.961 | 0.110 |
| 5000 | 1.909 | 1.947 | 2.017 | 1.958 | 0.108 |

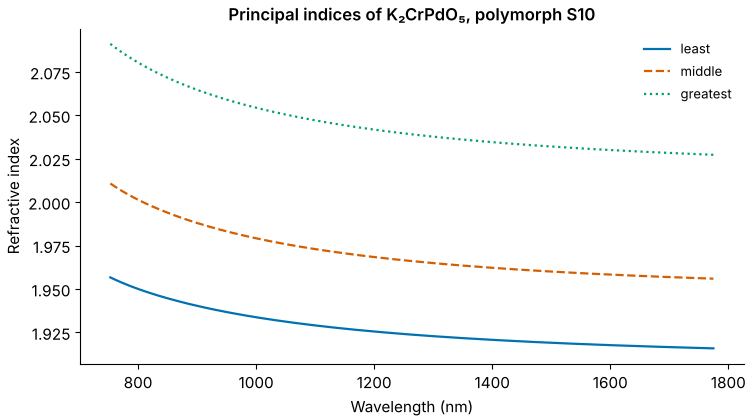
The three principal refractive indices where the crystal doesn't absorb by direct transitions, moved up by 1.22 eV to HSE06's gap. The lattice's part is left out.

Up to 1.31 eV the mean permittivity fits Sellmeier's form n² = 2.5566 + 1.2737 λ²/(λ² − 0.09171), with λ in µm, and misses by 3.1e-05 as a root mean square. From it come the group index, n − λ dn/dλ, and the dispersion of the group velocity, λ³/(2πc²) d²n/dλ². The lattice's part, which turns the dispersion negative in the infrared, is left out.

| Wavelength (nm) | Index | Group index | Dispersion (fs²/mm) |
| --- | --- | --- | --- |
| 1064 | 1.986 | 2.047 | 385 |
| 1550 | 1.970 | 1.997 | 230 |
| 2500 | 1.962 | 1.972 | 133 |

#### Excitons

The gap is indirect, so this is the exciton between the two band edges, and not the one that light makes directly. The band structure's run gave the edges' curvatures along x, y and z, as inverse masses in units of the free electron's: 2.100, 0.010, 0.010 for holes and 0.052, 0.000, 0.189 for electrons. Their means are 0.707 and 0.080, so the reduced mass is μ = 1/(0.707 + 0.080) = 1.271. With the electronic permittivity ε = 3.83, the hydrogen model binds an exciton by 13.606 eV × μ/ε² = 1178 meV, at a radius of 0.529 Å × ε/μ = 1.6 Å. That radius is under 8 Å, the least at which the model is trusted here, so the number only says that the exciton is tightly bound.

#### As a solar absorber

A film of thickness d with a mirror behind it absorbs the share 1 − exp(−2αd) of each energy in the standard spectrum AM1.5G (ASTM G173, 1000 W/m²), which gives its short-circuit current J. Its dark current is taken as the emission of a perfect absorber with its gap of 1.7023 eV, without spin–orbit coupling, at 300 K: J₀ = 2πq (kT)³ (x² + 2x + 2) exp(−x)/(h³c²) = 3.09e-23 mA/cm², with q the electron's charge and x the gap over kT. So a weak edge lowers the current, and isn't allowed to raise the open-circuit voltage, V = kT ln(J/J₀ + 1)/q. The efficiency is the greatest power on the diode's curve, J × V × the fill factor, over the sunlight's. All the sunlight above the gap would give 22.4 mA/cm² and 28.9%, which is Shockley and Queisser's limit. Defects, reflection and transport are left out.

| Thickness (nm) | J (mA/cm²) | Share of the light above the gap (%) | V (V) | Fill factor | Efficiency (%) |
| --- | --- | --- | --- | --- | --- |
| 50 | 1.79 | 8 | 1.355 | 0.907 | 2.2 |
| 100 | 3.07 | 14 | 1.369 | 0.908 | 3.8 |
| 200 | 4.90 | 22 | 1.381 | 0.908 | 6.1 |
| 500 | 8.03 | 36 | 1.394 | 0.909 | 10.2 |
| 1000 | 10.72 | 48 | 1.401 | 0.909 | 13.7 |
| 2000 | 13.33 | 60 | 1.407 | 0.910 | 17.1 |
| 5000 | 16.20 | 72 | 1.412 | 0.910 | 20.8 |

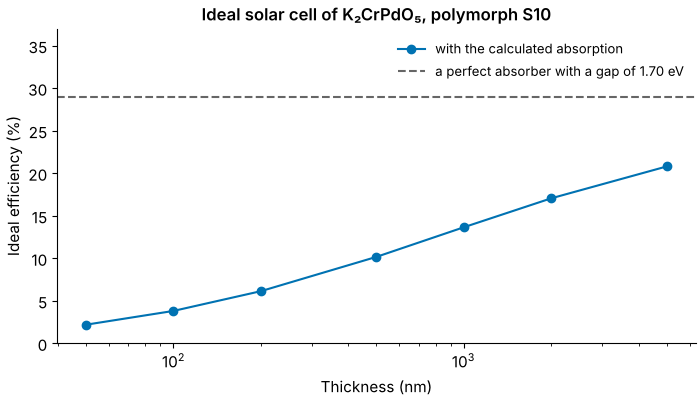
An ideal solar cell's efficiency against the film's thickness, with two passes of the light and a perfect absorber's dark current.

#### Error bars

Each value was found again from the coarser mesh's spectrum, and with the gap raised by its own error bar. Its error bar is the root of the sum of the two changes' squares. That covers the sampling of the Brillouin zone alone. The last column has each value with r²SCAN+rVV10's own gap, and so shows how much it hangs on the functional. Neither covers excitons, local fields or the lattice's motion.

|  | Finer mesh | Coarser mesh | Gap raised by its error bar | ± | With no shift |
| --- | --- | --- | --- | --- | --- |
| Mean electronic permittivity after the shift | 3.830 | 3.830 | 3.830 | 0.000 | 4.495 |
| Least principal permittivity | 3.640 | 3.638 | 3.640 | 0.002 | 4.195 |
| Greatest principal permittivity | 4.064 | 4.065 | 4.063 | 0.001 | 4.839 |
| Mean index at 1064 nm | 1.9850 | 1.9849 | 1.9850 | 0.0001 | – |
| Birefringence at 1064 nm without local fields | 0.1189 | 0.1202 | 0.1189 | 0.0012 | – |
| Energy at which absorption first reaches 1 per µm (eV) | 2.633 | 2.666 | 2.633 | 0.033 | 1.495 |
| Absorption 0.5 eV above the least direct gap (1/µm) | 0.66 | 0.63 | 0.66 | 0.02 | 0.29 |
| Absorption 1 eV above the least direct gap (1/µm) | 2.23 | 1.90 | 2.23 | 0.32 | 1.20 |
| Ideal solar efficiency of a 500 nm film (%) | 10.17 | 10.64 | 10.17 | 0.47 | 6.17 |
| Ideal solar efficiency of a 2 µm film (%) | 17.05 | 17.59 | 17.05 | 0.53 | 9.12 |
| Solar limit of a perfect absorber with the same gap (%) | 28.94 | 28.94 | 28.94 | 0.00 | 13.80 |
| Reflectance at 589 nm (%) | 12.31 | 12.30 | 12.31 | 0.01 | 16.09 |

The error bar of HSE06's gaps is the 0.0001 eV between its two meshes, and covers the mesh alone.

#### Limits

The shift rests on HSE06. Another hybrid can give another gap, which the error bars don't cover.

The exciton's radius is too small for the hydrogen model, so its binding is only a rough size.

Local fields differ between the axes, so they can change the birefringence by far more than its error bar here. A self-consistent response to a field includes them, and this spectrum doesn't.

Gaussians at a few k-points give the absorption just above the edge as separate bumps, and what they spill under the least direct gap is cut from ε₂ but kept in ε₁. So the onset and any thin film's efficiency are rough.

HSE06's gap may not have fully settled, since a run with more cycles gives a slightly different one. The error bars don't cover that.





Further known sources of error: the limited number of empty bands; the electrons' incomplete convergence.

## Carrier masses of K2CrPdO5 (S10)

The bands are VASP's, in r²SCAN, with a Hubbard U where the polymorph has one.

The values are those of state S10, which stands for the polymorph.

### The bands

The cell, in Å, is the one relaxed in r²SCAN+rVV10, with 36 atoms. Tensors below are in its Cartesian frame, directions in square brackets are the nearest short multiples of its vectors, within 8°, and k-points are fractions of its reciprocal vectors.

```
    5.4646    -0.0084     0.0031
    0.3013     8.3143    -0.0183
    0.8136     3.1367    13.4432
```

The density was found in r²SCAN without spin–orbit coupling, in VASP, with plane waves to 500 eV on a 5×3×2 mesh. rVV10, which serves the forces, is left out.

VASP printed these iterations, with the energy, its change and the residuals:

```
       N       E                     dE             d eps       ncg     rms          rms(c)
DAV:   1    -0.403699800013E+03   -0.40370E+03   -0.81310E+00 10816   0.272E+01    0.107E+01
DAV:   2    -0.407714538924E+03   -0.40147E+01   -0.23045E+01 11096   0.716E+01    0.174E+01
DAV:   3    -0.402903815157E+03    0.48107E+01   -0.29765E+00 11296   0.358E+01    0.454E+00
DAV:   4    -0.402755551149E+03    0.14826E+00   -0.54565E-01 11728   0.873E+00    0.287E+00
DAV:   5    -0.402707057391E+03    0.48494E-01   -0.16839E-01 12000   0.528E+00    0.218E+00
DAV:   6    -0.402666143903E+03    0.40913E-01   -0.95276E-02 11752   0.471E+00    0.105E+00
DAV:   7    -0.402666809197E+03   -0.66529E-03   -0.47436E-02 12136   0.181E+00    0.686E-01
DAV:   8    -0.402667260149E+03   -0.45095E-03   -0.10903E-02 10984   0.112E+00    0.425E-01
DAV:   9    -0.402667154115E+03    0.10603E-03   -0.26253E-03  9736   0.870E-01    0.247E-01
DAV:  10    -0.402666869684E+03    0.28443E-03   -0.91195E-04  8536   0.661E-01    0.151E-01
DAV:  11    -0.402666621527E+03    0.24816E-03   -0.60512E-04  7552   0.400E-01    0.522E-02
DAV:  12    -0.402666638561E+03   -0.17034E-04   -0.34301E-04  5936   0.146E-01    0.271E-02
DAV:  13    -0.402666633930E+03    0.46309E-05   -0.72890E-05  4448   0.132E-01    0.124E-02
DAV:  14    -0.402666637437E+03   -0.35065E-05   -0.46244E-05  4264   0.905E-02
   1 F= -.40266664E+03 E0= -.40266664E+03  d E =-.735974E-16
```

Transport needs the bands' slopes within a few kT of each edge, which a uniform mesh smooths over where a valley is narrow. So the levels were found on an 8×6×4 mesh, and its spacing was then halved, up to three times, wherever a band bends sharply near an edge. That gave 232 distinct k-points, 100 of them on the uniform mesh. 4 valence and 11 conduction bands come within 1.2 eV of the edges, and BoltzTraP2 fitted each by a Fourier series that reaches 99 Å in real space. The density, the levels and the fit took 11436 s on 16 CPUs (AMD EPYC).

These are the levels in eV that VASP returned at the 160 k-points that come nearest to either edge, with the nearest first. V1 is the highest valence level and C1 the lowest conduction level.

| k | V3 | V2 | V1 | C1 | C2 | C3 |
| --- | --- | --- | --- | --- | --- | --- |
| (0, 0, 0.5) | 2.0820 | 2.8125 | 3.2193 | 3.7398 | 3.8480 | 4.0939 |
| (0, 0, 0.375) | 2.0816 | 2.8122 | 3.2192 | 3.7411 | 3.8465 | 4.0934 |
| (0, 0.083, 0.5) | 2.0854 | 2.8117 | 3.2191 | 3.7395 | 3.8469 | 4.0934 |
| (0, 0.083, −0.375) | 2.0851 | 2.8115 | 3.2191 | 3.7402 | 3.8460 | 4.0920 |
| (0, 0.083, 0.375) | 2.0851 | 2.8112 | 3.2190 | 3.7413 | 3.8449 | 4.0942 |
| (0, 0, 0.25) | 2.0808 | 2.8113 | 3.2189 | 3.7445 | 3.8426 | 4.0922 |
| (0, 0.167, 0.5) | 2.0951 | 2.8094 | 3.2189 | 3.7387 | 3.8438 | 4.0923 |
| (0, 0.167, −0.375) | 2.0948 | 2.8094 | 3.2189 | 3.7386 | 3.8437 | 4.0900 |
| (0, 0.083, 0.25) | 2.0843 | 2.8103 | 3.2188 | 3.7448 | 3.8408 | 4.0937 |
| (0, 0.083, −0.25) | 2.0843 | 2.8107 | 3.2188 | 3.7431 | 3.8425 | 4.0907 |
| (0, 0.167, 0.375) | 2.0948 | 2.8088 | 3.2188 | 3.7410 | 3.8411 | 4.0947 |
| (0, 0, 0) | 2.0795 | 2.8101 | 3.2186 | 3.7498 | 3.8365 | 4.0907 |
| (0, 0.167, 0.25) | 2.0942 | 2.8080 | 3.2186 | 3.7442 | 3.8372 | 4.0955 |
| (0, 0.167, −0.25) | 2.0942 | 2.8088 | 3.2186 | 3.7406 | 3.8411 | 4.0889 |
| (0, 0, 0.125) | 2.0799 | 2.8104 | 3.2186 | 3.7481 | 3.8384 | 4.0911 |
| (0, 0.083, 0.125) | 2.0835 | 2.8096 | 3.2186 | 3.7481 | 3.8369 | 4.0923 |
| (0, 0.083, −0.125) | 2.0835 | 2.8099 | 3.2186 | 3.7468 | 3.8382 | 4.0902 |
| (0, 0.25, 0.5) | 2.1085 | 2.8062 | 3.2186 | 3.7375 | 3.8391 | 4.0915 |
| (0.375, 0.333, −0.25) | 2.2448 | 2.4244 | 2.5898 | 3.6967 | 3.7990 | 4.0658 |
| (0, 0.083, 0) | 2.0832 | 2.8094 | 3.2185 | 3.7490 | 3.8358 | 4.0909 |
| (0, 0.25, 0.375) | 2.1083 | 2.8056 | 3.2185 | 3.7399 | 3.8362 | 4.0954 |
| (0, 0.25, −0.375) | 2.1083 | 2.8062 | 3.2185 | 3.7362 | 3.8402 | 4.0883 |
| (0, 0.167, 0.125) | 2.0935 | 2.8075 | 3.2184 | 3.7465 | 3.8343 | 4.0941 |
| (0, 0.167, −0.125) | 2.0935 | 2.8080 | 3.2184 | 3.7437 | 3.8371 | 4.0895 |
| (0, 0.167, 0) | 2.0932 | 2.8074 | 3.2183 | 3.7463 | 3.8342 | 4.0916 |
| (0, 0.25, 0.25) | 2.1077 | 2.8049 | 3.2183 | 3.7422 | 3.8331 | 4.0978 |
| (0, 0.25, −0.25) | 2.1077 | 2.8058 | 3.2183 | 3.7369 | 3.8390 | 4.0873 |
| (0, 0.333, 0.5) | 2.1218 | 2.8028 | 3.2182 | 3.7358 | 3.8341 | 4.0919 |
| (0, 0.333, 0.375) | 2.1215 | 2.8023 | 3.2182 | 3.7377 | 3.8316 | 4.0967 |
| (0, 0.333, −0.375) | 2.1216 | 2.8029 | 3.2182 | 3.7340 | 3.8361 | 4.0882 |
| (0, 0.333, −0.25) | 2.1211 | 2.8025 | 3.2181 | 3.7332 | 3.8366 | 4.0871 |
| (0, 0.25, 0.125) | 2.1071 | 2.8045 | 3.2181 | 3.7429 | 3.8317 | 4.0966 |
| (0, 0.25, −0.125) | 2.1072 | 2.8051 | 3.2181 | 3.7391 | 3.8360 | 4.0889 |
| (0, 0.333, 0.25) | 2.1210 | 2.8018 | 3.2180 | 3.7385 | 3.8301 | 4.1008 |
| (0, 0.5, 0.5) | 2.1348 | 2.7992 | 3.2180 | 3.7337 | 3.8288 | 4.0946 |
| (0, 0.25, 0) | 2.1069 | 2.8045 | 3.2180 | 3.7416 | 3.8329 | 4.0926 |
| (0, 0.417, 0.375) | 2.1312 | 2.7999 | 3.2180 | 3.7351 | 3.8292 | 4.0973 |
| (0, 0.417, 0.5) | 2.1314 | 2.8002 | 3.2180 | 3.7344 | 3.8303 | 4.0935 |
| (0, 0.417, −0.375) | 2.1312 | 2.8002 | 3.2180 | 3.7326 | 3.8321 | 4.0906 |
| (0, 0.333, 0.125) | 2.1205 | 2.8015 | 3.2179 | 3.7377 | 3.8306 | 4.1000 |
| (0, 0.333, −0.125) | 2.1205 | 2.8020 | 3.2179 | 3.7340 | 3.8352 | 4.0891 |
| (0, 0.417, 0.25) | 2.1307 | 2.7995 | 3.2179 | 3.7343 | 3.8296 | 4.1015 |
| (0, 0.417, −0.25) | 2.1307 | 2.7999 | 3.2179 | 3.7309 | 3.8338 | 4.0897 |
| (0, 0.5, 0.375) | 2.1346 | 2.7991 | 3.2179 | 3.7330 | 3.8295 | 4.0947 |
| (0, 0.333, 0) | 2.1203 | 2.8016 | 3.2178 | 3.7358 | 3.8327 | 4.0942 |
| (0, 0.5, 0.25) | 2.1341 | 2.7988 | 3.2178 | 3.7312 | 3.8312 | 4.0954 |
| (0, 0.417, 0.125) | 2.1301 | 2.7992 | 3.2178 | 3.7325 | 3.8313 | 4.1038 |
| (0, 0.417, 0) | 2.1299 | 2.7992 | 3.2177 | 3.7308 | 3.8332 | 4.0966 |
| (0, 0.417, −0.125) | 2.1301 | 2.7995 | 3.2177 | 3.7302 | 3.8342 | 4.0915 |
| (0, 0.5, 0.125) | 2.1336 | 2.7985 | 3.2177 | 3.7295 | 3.8328 | 4.0970 |
| (0, 0.5, 0) | 2.1334 | 2.7983 | 3.2176 | 3.7288 | 3.8335 | 4.0986 |
| (0.375, 0.5, −0.25) | 2.2589 | 2.4248 | 2.5918 | 3.7005 | 3.7909 | 4.0700 |
| (0.25, 0.333, −0.25) | 2.1966 | 2.6932 | 2.7113 | 3.7015 | 3.8273 | 4.0820 |
| (0.375, 0.167, −0.25) | 2.2238 | 2.4170 | 2.5925 | 3.7041 | 3.8026 | 4.0634 |
| (0.25, 0.5, −0.25) | 2.2115 | 2.6948 | 2.7089 | 3.7050 | 3.8207 | 4.0814 |
| (0.5, 0.5, 0) | 2.2474 | 2.3648 | 2.5331 | 3.7054 | 3.7706 | 4.0657 |
| (0.5, 0.333, −0.25) | 2.2452 | 2.3563 | 2.5324 | 3.7067 | 3.7765 | 4.0586 |
| (0.375, 0.167, 0.5) | 2.2241 | 2.4167 | 2.5923 | 3.7070 | 3.7994 | 4.0600 |
| (0.375, 0.333, 0.5) | 2.2453 | 2.4243 | 2.5896 | 3.7077 | 3.7849 | 4.0644 |
| (0.5, 0, 0.5) | 2.2346 | 2.3359 | 2.5302 | 3.7085 | 3.7927 | 4.0484 |
| (0.375, 0.5, 0) | 2.2587 | 2.4248 | 2.5927 | 3.7091 | 3.7801 | 4.0709 |
| (0.5, 0.167, 0.5) | 2.2395 | 2.3418 | 2.5308 | 3.7098 | 3.7856 | 4.0503 |
| (0.25, 0.167, −0.25) | 2.1709 | 2.6951 | 2.7134 | 3.7100 | 3.8293 | 4.0842 |
| (0.5, 0.5, 0.25) | 2.2485 | 2.3653 | 2.5321 | 3.7101 | 3.7649 | 4.0655 |
| (0.5, 0.167, −0.25) | 2.2379 | 2.3414 | 2.5321 | 3.7107 | 3.7844 | 4.0532 |
| (0.375, 0.333, 0) | 2.2446 | 2.4245 | 2.5907 | 3.7111 | 3.7798 | 4.0687 |
| (0.375, 0, 0.5) | 2.2203 | 2.4097 | 2.5962 | 3.7116 | 3.8031 | 4.0586 |
| (0.5, 0.333, 0) | 2.2448 | 2.3559 | 2.5336 | 3.7119 | 3.7700 | 4.0618 |
| (0.25, 0.333, 0.5) | 2.1975 | 2.6936 | 2.7120 | 3.7127 | 3.8119 | 4.0820 |
| (0.5, 0.333, 0.5) | 2.2468 | 2.3567 | 2.5313 | 3.7132 | 3.7683 | 4.0576 |
| (0.375, −0.333, −0.25) | 2.2543 | 2.4166 | 2.5966 | 3.7138 | 3.7861 | 4.0677 |
| (0.25, 0.167, 0.5) | 2.1718 | 2.6953 | 2.7143 | 3.7142 | 3.8238 | 4.0836 |
| (0.375, 0.5, 0.5) | 2.2594 | 2.4248 | 2.5913 | 3.7144 | 3.7732 | 4.0700 |
| (0.375, 0, −0.25) | 2.2202 | 2.4101 | 2.5964 | 3.7154 | 3.7981 | 4.0619 |
| (0.5, 0.5, 0.5) | 2.2494 | 2.3658 | 2.5310 | 3.7158 | 3.7580 | 4.0651 |
| (0.125, 0.333, −0.25) | 2.1419 | 2.7734 | 3.0635 | 3.7163 | 3.8437 | 4.0895 |
| (0.5, 0, 0.25) | 2.2344 | 2.3354 | 2.5316 | 3.7176 | 3.7812 | 4.0517 |
| (0.25, 0.5, 0) | 2.2114 | 2.6953 | 2.7091 | 3.7177 | 3.8027 | 4.0850 |
| (0.125, 0.5, −0.25) | 2.1561 | 2.7720 | 3.0626 | 3.7178 | 3.8375 | 4.0921 |
| (0.375, −0.167, 0.5) | 2.2366 | 2.4092 | 2.5981 | 3.7183 | 3.7932 | 4.0599 |
| (0.25, 0.333, 0) | 2.1964 | 2.6936 | 2.7115 | 3.7185 | 3.8027 | 4.0855 |
| (0.25, −0.333, −0.25) | 2.2028 | 2.6988 | 2.7080 | 3.7185 | 3.8165 | 4.0819 |
| (0.25, 0.5, 0.5) | 2.2126 | 2.6950 | 2.7094 | 3.7189 | 3.8012 | 4.0818 |
| (0.5, 0.333, 0.25) | 2.2464 | 2.3563 | 2.5325 | 3.7204 | 3.7599 | 4.0607 |
| (0.375, −0.333, 0) | 2.2540 | 2.4165 | 2.5978 | 3.7206 | 3.7787 | 4.0684 |
| (0.375, −0.333, 0.5) | 2.2547 | 2.4165 | 2.5960 | 3.7209 | 3.7772 | 4.0658 |
| (0.375, −0.167, −0.25) | 2.2363 | 2.4095 | 2.5985 | 3.7212 | 3.7897 | 4.0626 |
| (0.25, 0, 0.5) | 2.1635 | 2.6974 | 2.7150 | 3.7214 | 3.8248 | 4.0832 |
| (0.25, 0, −0.25) | 2.1627 | 2.6974 | 2.7136 | 3.7215 | 3.8254 | 4.0832 |
| (0.5, 0.167, 0.25) | 2.2399 | 2.3414 | 2.5322 | 3.7234 | 3.7689 | 4.0537 |
| (0.062, 0.417, −0.25) | 2.1359 | 2.7925 | 3.1773 | 3.7234 | 3.8403 | 4.0894 |
| (0.375, 0.167, 0) | 2.2235 | 2.4171 | 2.5937 | 3.7242 | 3.7772 | 4.0662 |
| (0.062, 0.417, −0.125) | 2.1354 | 2.7921 | 3.1772 | 3.7244 | 3.8379 | 4.0915 |
| (0.125, 0.167, −0.25) | 2.1148 | 2.7792 | 3.0639 | 3.7246 | 3.8461 | 4.0937 |
| (0.062, 0.333, −0.25) | 2.1259 | 2.7945 | 3.1776 | 3.7249 | 3.8431 | 4.0875 |
| (0.062, 0.5, −0.25) | 2.1397 | 2.7920 | 3.1771 | 3.7249 | 3.8373 | 4.0942 |
| (0.5, 0.167, 0) | 2.2382 | 2.3409 | 2.5334 | 3.7250 | 3.7670 | 4.0568 |
| (0.062, 0.5, −0.125) | 2.1392 | 2.7917 | 3.1769 | 3.7250 | 3.8363 | 4.0966 |
| (0.125, 0.333, 0.5) | 2.1430 | 2.7742 | 3.0638 | 3.7253 | 3.8311 | 4.0936 |
| (0.125, 0.5, 0) | 2.1559 | 2.7721 | 3.0625 | 3.7257 | 3.8246 | 4.1000 |
| (0.062, 0.417, −0.375) | 2.1364 | 2.7928 | 3.1775 | 3.7261 | 3.8371 | 4.0904 |
| (0.25, −0.167, −0.25) | 2.1798 | 2.6992 | 2.7111 | 3.7265 | 3.8192 | 4.0818 |
| (0.062, 0.333, −0.375) | 2.1266 | 2.7950 | 3.1778 | 3.7265 | 3.8415 | 4.0889 |
| (0.062, 0.333, −0.125) | 2.1255 | 2.7941 | 3.1774 | 3.7273 | 3.8389 | 4.0897 |
| (0.375, 0, 0.25) | 2.2202 | 2.4097 | 2.5976 | 3.7275 | 3.7837 | 4.0610 |
| (0.062, 0.5, −0.375) | 2.1402 | 2.7923 | 3.1772 | 3.7278 | 3.8336 | 4.0937 |
| (0.062, 0.5, 0) | 2.1392 | 2.7917 | 3.1769 | 3.7280 | 3.8312 | 4.1010 |
| (0.125, 0.167, 0.5) | 2.1160 | 2.7805 | 3.0643 | 3.7281 | 3.8414 | 4.0982 |
| (0.375, −0.167, 0.25) | 2.2364 | 2.4091 | 2.5995 | 3.7283 | 3.7816 | 4.0617 |
| (0.125, 0.5, 0.5) | 2.1572 | 2.7727 | 3.0630 | 3.7285 | 3.8220 | 4.0922 |
| (0.125, 0.333, 0) | 2.1417 | 2.7731 | 3.0632 | 3.7286 | 3.8246 | 4.0966 |
| (0.25, −0.333, 0.5) | 2.2039 | 2.6990 | 2.7087 | 3.7286 | 3.8020 | 4.0823 |
| (0.062, 0.25, −0.25) | 2.1125 | 2.7976 | 3.1778 | 3.7286 | 3.8452 | 4.0884 |
| (0.062, 0.25, −0.375) | 2.1131 | 2.7982 | 3.1780 | 3.7287 | 3.8454 | 4.0897 |
| (0.062, 0.417, 0) | 2.1354 | 2.7920 | 3.1771 | 3.7287 | 3.8312 | 4.0970 |
| (0.062, −0.417, −0.25) | 2.1365 | 2.7932 | 3.1770 | 3.7291 | 3.8351 | 4.0993 |
| (0.062, −0.417, −0.125) | 2.1360 | 2.7930 | 3.1768 | 3.7291 | 3.8343 | 4.1034 |
| (0.125, −0.333, −0.25) | 2.1445 | 2.7767 | 3.0622 | 3.7292 | 3.8342 | 4.0958 |
| (0.25, −0.167, 0.5) | 2.1807 | 2.6990 | 2.7124 | 3.7292 | 3.8141 | 4.0822 |
| (0.375, 0.167, 0.25) | 2.2238 | 2.4168 | 2.5935 | 3.7302 | 3.7709 | 4.0627 |
| (0.375, −0.333, 0.25) | 2.2545 | 2.4164 | 2.5973 | 3.7305 | 3.7669 | 4.0665 |
| (0.25, 0.167, 0) | 2.1707 | 2.6955 | 2.7136 | 3.7308 | 3.8013 | 4.0862 |
| (0.25, −0.333, 0) | 2.2024 | 2.6993 | 2.7085 | 3.7311 | 3.8003 | 4.0841 |
| (0.062, 0.417, 0.5) | 2.1368 | 2.7930 | 3.1775 | 3.7313 | 3.8298 | 4.0936 |
| (0.062, −0.417, 0) | 2.1360 | 2.7932 | 3.1768 | 3.7313 | 3.8305 | 4.1003 |
| (0.062, −0.417, −0.375) | 2.1370 | 2.7936 | 3.1771 | 3.7313 | 3.8323 | 4.0960 |
| (0.062, 0.333, 0.5) | 2.1269 | 2.7952 | 3.1779 | 3.7315 | 3.8346 | 4.0930 |
| (0.062, 0.167, −0.375) | 2.0996 | 2.8014 | 3.1783 | 3.7317 | 3.8482 | 4.0919 |
| (0.5, 0, 0) | 2.2341 | 2.3348 | 2.5329 | 3.7319 | 3.7645 | 4.0551 |
| (0.062, 0.25, −0.125) | 2.1120 | 2.7969 | 3.1777 | 3.7323 | 3.8395 | 4.0901 |
| (0.062, 0.5, 0.5) | 2.1406 | 2.7926 | 3.1773 | 3.7323 | 3.8271 | 4.0942 |
| (0.062, 0.25, 0.5) | 2.1135 | 2.7984 | 3.1782 | 3.7327 | 3.8401 | 4.0936 |
| (0.375, −0.167, 0) | 2.2362 | 2.4094 | 2.6000 | 3.7328 | 3.7767 | 4.0644 |
| (0.062, 0.333, 0) | 2.1255 | 2.7938 | 3.1773 | 3.7328 | 3.8309 | 4.0950 |
| (0.062, 0.5, 0.125) | 2.1396 | 2.7920 | 3.1769 | 3.7328 | 3.8245 | 4.1005 |
| (0.062, 0.167, −0.25) | 2.0989 | 2.8006 | 3.1781 | 3.7329 | 3.8464 | 4.0904 |
| (0.375, 0.5, 0.25) | 2.2592 | 2.4247 | 2.5923 | 3.7331 | 3.7525 | 4.0710 |
| (0.125, 0, −0.25) | 2.1025 | 2.7833 | 3.0635 | 3.7335 | 3.8440 | 4.0949 |
| (0.125, 0, 0.5) | 2.1035 | 2.7849 | 3.0639 | 3.7338 | 3.8421 | 4.0979 |
| (0.375, 0, 0) | 2.2202 | 2.4100 | 2.5978 | 3.7344 | 3.7754 | 4.0642 |
| (0.062, 0.167, 0.5) | 2.1001 | 2.8018 | 3.1784 | 3.7344 | 3.8445 | 4.0949 |
| (0.062, −0.333, −0.25) | 2.1272 | 2.7958 | 3.1770 | 3.7344 | 3.8349 | 4.0993 |
| (0.062, 0.417, 0.125) | 2.1358 | 2.7922 | 3.1772 | 3.7345 | 3.8235 | 4.1044 |
| (0.062, −0.417, 0.5) | 2.1374 | 2.7941 | 3.1772 | 3.7346 | 3.8274 | 4.0934 |
| (0.062, 0.083, −0.375) | 2.0900 | 2.8038 | 3.1784 | 3.7347 | 3.8492 | 4.0937 |
| (0.062, −0.417, 0.125) | 2.1364 | 2.7937 | 3.1769 | 3.7348 | 3.8255 | 4.0950 |
| (0.375, 0.333, 0.25) | 2.2451 | 2.4244 | 2.5905 | 3.7350 | 3.7529 | 4.0670 |
| (0.062, −0.333, −0.375) | 2.1278 | 2.7964 | 3.1772 | 3.7352 | 3.8336 | 4.0957 |
| (0.062, −0.333, −0.125) | 2.1267 | 2.7957 | 3.1769 | 3.7352 | 3.8333 | 4.1005 |
| (0.125, −0.333, 0.5) | 2.1456 | 2.7777 | 3.0626 | 3.7361 | 3.8235 | 4.0923 |
| (0.062, 0.5, 0.375) | 2.1405 | 2.7926 | 3.1773 | 3.7361 | 3.8214 | 4.0954 |
| (0.125, −0.167, −0.25) | 2.1181 | 2.7822 | 3.0625 | 3.7363 | 3.8384 | 4.0943 |
| (0.062, 0.083, 0.5) | 2.0905 | 2.8042 | 3.1785 | 3.7363 | 3.8467 | 4.0958 |
| (0.062, 0.5, 0.25) | 2.1402 | 2.7924 | 3.1771 | 3.7364 | 3.8203 | 4.0974 |
| (0.062, 0.417, 0.375) | 2.1368 | 2.7929 | 3.1775 | 3.7365 | 3.8222 | 4.0978 |
| (0.062, 0.083, −0.25) | 2.0892 | 2.8029 | 3.1781 | 3.7367 | 3.8467 | 4.0920 |
| (0.062, 0.083, 0.375) | 2.0904 | 2.8042 | 3.1785 | 3.7411 | 3.8404 | 4.0971 |
| (0.062, 0, 0.375) | 2.0871 | 2.8055 | 3.1784 | 3.7422 | 3.8411 | 4.0956 |
| (0.062, 0, 0.5) | 2.0873 | 2.8055 | 3.1784 | 3.7382 | 3.8465 | 4.0955 |
| (0.062, 0.167, 0.375) | 2.1000 | 2.8014 | 3.1784 | 3.7400 | 3.8369 | 4.0978 |

BoltzTraP2 returned 3.2193 eV for the valence band's top and 3.6959 eV for the conduction band's bottom. Their difference is a gap of 0.477 eV, against 0.491 eV in the run that relaxed the cell, which had rVV10 and other settings. A semilocal gap is too narrow, and a hybrid functional widens it by mixing in exact exchange. In separate runs in our DFT code, the dielectric-dependent hybrid of r²SCAN made this state's gap 1.570 eV wider than r²SCAN did, so for transport the two sides were moved that much further apart. That matters only for carriers that heat excites across it, and leaves the masses as they are.

A series can swing between its points, so 40 further k-points beside the edges were calculated and kept out of the fit:

| k | V1 calculated | V1 fitted | C1 calculated | C1 fitted |
| --- | --- | --- | --- | --- |
| (0.004, −0.012, −0.011) | 3.2184 | 3.2184 | 3.7498 | 3.7498 |
| (−0.02, −0.009, 0.028) | 3.2145 | 3.2143 | 3.7493 | 3.7493 |
| (−0.012, 0.032, −0.071) | 3.2170 | 3.2169 | 3.7494 | 3.7494 |
| (−0.051, 0.059, 0.057) | 3.1910 | 3.1907 | 3.7481 | 3.7481 |
| (0.004, −0.012, 0.239) | 3.2187 | 3.2187 | 3.7449 | 3.7449 |
| (−0.02, −0.009, 0.278) | 3.2149 | 3.2147 | 3.7421 | 3.7422 |
| (−0.012, 0.032, 0.179) | 3.2172 | 3.2170 | 3.7462 | 3.7461 |
| (−0.051, 0.059, 0.307) | 3.1914 | 3.1911 | 3.7402 | 3.7403 |
| (0.004, −0.012, 0.489) | 3.2191 | 3.2191 | 3.7398 | 3.7398 |
| (−0.02, −0.009, −0.472) | 3.2152 | 3.2150 | 3.7399 | 3.7398 |
| (−0.012, 0.032, 0.429) | 3.2177 | 3.2176 | 3.7401 | 3.7401 |
| (−0.051, 0.059, −0.443) | 3.1917 | 3.1914 | 3.7407 | 3.7407 |
| (0.004, 0.155, −0.011) | 3.2182 | 3.2182 | 3.7466 | 3.7465 |
| (−0.02, 0.158, 0.028) | 3.2142 | 3.2140 | 3.7472 | 3.7472 |
| (−0.012, 0.199, −0.071) | 3.2166 | 3.2165 | 3.7443 | 3.7442 |
| (−0.051, 0.226, 0.057) | 3.1905 | 3.1901 | 3.7438 | 3.7439 |
| (0.004, 0.155, 0.489) | 3.2188 | 3.2188 | 3.7388 | 3.7388 |
| (−0.02, 0.158, −0.472) | 3.2148 | 3.2146 | 3.7396 | 3.7396 |
| (−0.012, 0.199, 0.429) | 3.2171 | 3.2171 | 3.7397 | 3.7397 |
| (−0.051, 0.226, −0.443) | 3.1910 | 3.1907 | 3.7404 | 3.7404 |
| (0.254, 0.322, −0.261) | 2.7021 | 2.7040 | 3.7013 | 3.7013 |
| (0.23, 0.325, −0.222) | 2.7688 | 2.7575 | 3.7042 | 3.7041 |
| (0.238, 0.365, −0.321) | 2.7462 | 2.7387 | 3.7027 | 3.7024 |
| (0.199, 0.392, −0.193) | 2.8631 | 2.8460 | 3.7071 | 3.7068 |
| (0.254, 0.488, −0.261) | 2.6995 | 2.7017 | 3.7040 | 3.7040 |
| (0.23, 0.491, −0.222) | 2.7672 | 2.7549 | 3.7062 | 3.7061 |
| (0.238, −0.468, −0.321) | 2.7442 | 2.7362 | 3.7094 | 3.7091 |
| (0.199, −0.441, −0.193) | 2.8616 | 2.8436 | 3.7142 | 3.7140 |
| (0.379, 0.155, −0.261) | 2.5897 | 2.5907 | 3.7045 | 3.7044 |
| (0.355, 0.158, −0.222) | 2.6096 | 2.6030 | 3.7061 | 3.7063 |
| (0.363, 0.199, −0.321) | 2.6018 | 2.5976 | 3.7008 | 3.7002 |
| (0.324, 0.226, −0.193) | 2.6356 | 2.6187 | 3.7037 | 3.7037 |
| (0.379, 0.322, −0.261) | 2.5870 | 2.5879 | 3.6969 | 3.6969 |
| (0.355, 0.325, −0.222) | 2.6062 | 2.5998 | 3.6971 | 3.6970 |
| (0.363, 0.365, −0.321) | 2.5995 | 2.5955 | 3.6971 | 3.6966 |
| (0.324, 0.392, −0.193) | 2.6332 | 2.6165 | 3.6976 | 3.6972 |
| (0.379, 0.488, −0.261) | 2.5886 | 2.5896 | 3.7000 | 3.7000 |
| (0.355, 0.491, −0.222) | 2.6079 | 2.6010 | 3.6998 | 3.6996 |
| (0.363, −0.468, −0.321) | 2.6023 | 2.5979 | 3.7042 | 3.7039 |
| (0.324, −0.441, −0.193) | 2.6370 | 2.6179 | 3.7055 | 3.7054 |

Over all the bands, weighted by how near each level is to its edge, the root mean square miss is 0.7 meV. The series overshoots the calculated edges by 1 meV at most.

### Valleys and band edges

A valley is a minimum of a band's distance from the gap. Minima with a barrier of under 15 meV between them count as one valley, which is placed at a point of symmetry if it holds one, and its depth is that of its lowest point. These lie within 0.3 eV of their edge. Copies are those that symmetry makes, less any that are joined in that way, and more copies or bands hold more carriers at the same energy.

| Carriers | k | Depth (eV) | Copies | Bands |
| --- | --- | --- | --- | --- |
| holes | (0, 0, 0.5) | 0.000 | 1 | 1 |
| electrons | (0.5, 0.5, 0) | 0.000 | 1 | 1 |
| electrons | (0.5, 0.5, 0.5) | 0.054 | 1 | 1 |

The highest valence band is 0.69 eV wide among the calculated points, and the lowest conduction band 0.05 eV.

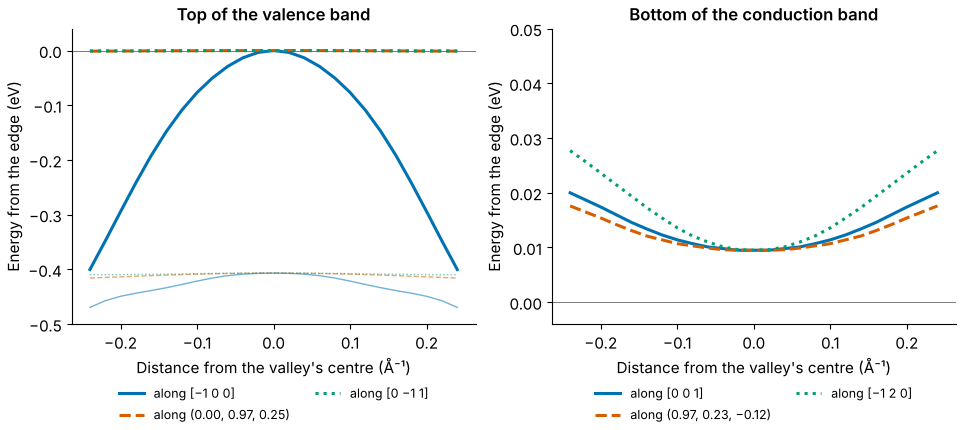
The interpolated bands of K2CrPdO5 (S10) near each edge, in r²SCAN, along the three principal axes of that side's conductivity. Thick lines are the band at the edge, and thin ones any of the next three that come into view. The two panels have their own scales.

The band at the holes' edge, in eV from that edge, through k = (0, 0, 0.5):

| Distance (Å⁻¹) | Along [−1 0 0] | Along (0.00, 0.97, 0.25) | Along [0 −1 1] |
| --- | --- | --- | --- |
| −0.24 | −0.4002 | −0.0011 | −0.0008 |
| −0.22 | −0.3481 | −0.0010 | −0.0007 |
| −0.20 | −0.2945 | −0.0009 | −0.0007 |
| −0.18 | −0.2418 | −0.0008 | −0.0007 |
| −0.16 | −0.1921 | −0.0006 | −0.0006 |
| −0.14 | −0.1476 | −0.0005 | −0.0005 |
| −0.12 | −0.1091 | −0.0004 | −0.0004 |
| −0.10 | −0.0767 | −0.0003 | −0.0003 |
| −0.08 | −0.0502 | −0.0002 | −0.0002 |
| −0.06 | −0.0290 | −0.0001 | −0.0001 |
| −0.04 | −0.0132 | −0.0001 | −0.0001 |
| −0.02 | −0.0034 | 0.0000 | 0.0000 |
| 0.00 | 0.0000 | 0.0000 | 0.0000 |
| 0.02 | −0.0034 | 0.0000 | 0.0000 |
| 0.04 | −0.0132 | −0.0001 | −0.0001 |
| 0.06 | −0.0290 | −0.0001 | −0.0001 |
| 0.08 | −0.0502 | −0.0002 | −0.0002 |
| 0.10 | −0.0767 | −0.0003 | −0.0003 |
| 0.12 | −0.1091 | −0.0004 | −0.0004 |
| 0.14 | −0.1476 | −0.0005 | −0.0005 |
| 0.16 | −0.1921 | −0.0006 | −0.0006 |
| 0.18 | −0.2418 | −0.0008 | −0.0007 |
| 0.20 | −0.2945 | −0.0009 | −0.0007 |
| 0.22 | −0.3481 | −0.0010 | −0.0007 |
| 0.24 | −0.4002 | −0.0011 | −0.0008 |

Its rise is its mean move away from the gap at ±0.04 Å⁻¹, and a parabola has m/mₑ = 3.81 eV Å² × k² over that rise. These masses are the fitted series' at this one point, and the next section's average over all the warm carriers.

| Along | Rise (meV) | Mass (mₑ) |
| --- | --- | --- |
| [−1 0 0] | 13.20 | 0.46 |
| (0.00, 0.97, 0.25) | 0.10 | flat |
| [0 −1 1] | 0.10 | flat |

The band at the electrons' edge, in eV from that edge, through k = (0.5, 0.5, 0):

| Distance (Å⁻¹) | Along [0 0 1] | Along (0.97, 0.23, −0.12) | Along [−1 2 0] |
| --- | --- | --- | --- |
| −0.24 | 0.0200 | 0.0176 | 0.0277 |
| −0.22 | 0.0187 | 0.0165 | 0.0257 |
| −0.20 | 0.0174 | 0.0154 | 0.0236 |
| −0.18 | 0.0160 | 0.0142 | 0.0215 |
| −0.16 | 0.0146 | 0.0131 | 0.0194 |
| −0.14 | 0.0134 | 0.0121 | 0.0173 |
| −0.12 | 0.0123 | 0.0114 | 0.0154 |
| −0.10 | 0.0114 | 0.0107 | 0.0136 |
| −0.08 | 0.0107 | 0.0103 | 0.0121 |
| −0.06 | 0.0101 | 0.0099 | 0.0110 |
| −0.04 | 0.0098 | 0.0096 | 0.0101 |
| −0.02 | 0.0095 | 0.0095 | 0.0096 |
| 0.00 | 0.0095 | 0.0095 | 0.0095 |
| 0.02 | 0.0095 | 0.0095 | 0.0096 |
| 0.04 | 0.0098 | 0.0096 | 0.0101 |
| 0.06 | 0.0101 | 0.0099 | 0.0110 |
| 0.08 | 0.0107 | 0.0103 | 0.0121 |
| 0.10 | 0.0114 | 0.0107 | 0.0136 |
| 0.12 | 0.0123 | 0.0114 | 0.0154 |
| 0.14 | 0.0134 | 0.0121 | 0.0173 |
| 0.16 | 0.0146 | 0.0131 | 0.0194 |
| 0.18 | 0.0160 | 0.0142 | 0.0215 |
| 0.20 | 0.0174 | 0.0154 | 0.0236 |
| 0.22 | 0.0187 | 0.0165 | 0.0257 |
| 0.24 | 0.0200 | 0.0176 | 0.0277 |

Its rises and masses are found in the same way. A rise that is smaller than the fit's miss gives only a rough mass.

| Along | Rise (meV) | Mass (mₑ) |
| --- | --- | --- |
| [0 0 1] | 0.30 | 20 |
| (0.97, 0.23, −0.12) | 0.10 | flat |
| [−1 2 0] | 0.60 | 10 |

### Effective masses

The mass that counts for conduction averages over every valley and band that the carriers occupy. With one time τ between collisions, σ = ne²τ/m, so the calculated σ/τ and n give the tensor 1/m without any knowledge of τ.

For holes at 300 K, BoltzTraP2 returned these densities and conductivities, with σ/τ in 10¹⁶ S/(m s):

| Fermi level into the band (eV) | Holes per cm³ | xx | xy | xz | yy | yz | zz |
| --- | --- | --- | --- | --- | --- | --- | --- |
| −0.260 | 1.19×10¹⁶ | 0.0678 | −0.0001 | 0.0000 | 0.0000 | 0.0000 | 0.0000 |
| −0.240 | 2.57×10¹⁶ | 0.1470 | −0.0002 | 0.0001 | 0.0000 | 0.0000 | 0.0000 |
| −0.220 | 5.57×10¹⁶ | 0.3186 | −0.0005 | 0.0002 | 0.0000 | 0.0000 | 0.0000 |
| −0.200 | 1.21×10¹⁷ | 0.6906 | −0.0011 | 0.0004 | 0.0000 | 0.0000 | 0.0000 |
| −0.180 | 2.62×10¹⁷ | 1.4964 | −0.0023 | 0.0009 | 0.0001 | 0.0000 | 0.0000 |
| −0.160 | 5.67×10¹⁷ | 3.2410 | −0.0051 | 0.0019 | 0.0001 | 0.0000 | 0.0001 |
| −0.140 | 1.23×10¹⁸ | 7.0138 | −0.0110 | 0.0041 | 0.0003 | 0.0000 | 0.0001 |
| −0.120 | 2.65×10¹⁸ | 15.1490 | −0.0237 | 0.0088 | 0.0006 | 0.0000 | 0.0003 |
| −0.100 | 5.70×10¹⁸ | 32.5857 | −0.0510 | 0.0189 | 0.0012 | 0.0001 | 0.0006 |
| −0.080 | 1.22×10¹⁹ | 69.4833 | −0.1087 | 0.0402 | 0.0025 | 0.0002 | 0.0013 |
| −0.060 | 2.55×10¹⁹ | 145.5140 | −0.2274 | 0.0842 | 0.0051 | 0.0004 | 0.0027 |
| −0.040 | 5.16×10¹⁹ | 294.1520 | −0.4593 | 0.1702 | 0.0098 | 0.0008 | 0.0053 |
| −0.020 | 9.84×10¹⁹ | 558.2970 | −0.8703 | 0.3227 | 0.0171 | 0.0013 | 0.0091 |

Between those rows, the 1.0×10¹⁷ holes per cm³ of a net doping of 10¹⁷ have this σ/τ, in the same unit:

```
    0.5716    -0.0009     0.0003
   -0.0009     0.0000     0.0000
    0.0003     0.0000     0.0000
```

Dividing by ne²/mₑ = 0.2818, also in that unit, gives 1/m in 1/mₑ:

```
    2.028    -0.003     0.001
   -0.003     0.000     0.000
    0.001     0.000     0.000
```

Its principal masses are 0.49 along [1 0 0], over 30 along (0.00, 0.97, 0.25) and over 30 along [0 −1 1]. The conductivity mass of grains side by side is their harmonic mean, 1.48 mₑ. The Fermi level lies 0.205 eV from the edge, inside the gap, where one parabolic band of free electrons would hold 9.07×10¹⁵ per cm³. The density-of-states mass is therefore (1.00×10¹⁷/9.07×10¹⁵)^(2/3) = 4.95 mₑ.

With four different tenths of the k-points left out of the fit, though never the two at the edges, the conductivity mass is 1.479, 1.479, 1.480 and 1.477. Its largest change, 0.0016 mₑ, is taken as the error from the sampling.

For electrons at 300 K, BoltzTraP2 returned these densities and conductivities, with σ/τ in 10¹⁶ S/(m s):

| Fermi level into the band (eV) | Electrons per cm³ | xx | xy | xz | yy | yz | zz |
| --- | --- | --- | --- | --- | --- | --- | --- |
| −0.297 | 1.25×10¹⁶ | 0.0010 | 0.0001 | 0.0002 | 0.0006 | 0.0002 | 0.0027 |
| −0.277 | 2.71×10¹⁶ | 0.0021 | 0.0002 | 0.0003 | 0.0013 | 0.0005 | 0.0059 |
| −0.257 | 5.88×10¹⁶ | 0.0045 | 0.0005 | 0.0007 | 0.0028 | 0.0011 | 0.0128 |
| −0.237 | 1.27×10¹⁷ | 0.0097 | 0.0011 | 0.0016 | 0.0062 | 0.0024 | 0.0278 |
| −0.217 | 2.76×10¹⁷ | 0.0211 | 0.0025 | 0.0034 | 0.0134 | 0.0053 | 0.0603 |
| −0.197 | 5.98×10¹⁷ | 0.0458 | 0.0054 | 0.0074 | 0.0290 | 0.0115 | 0.1307 |
| −0.177 | 1.30×10¹⁸ | 0.0992 | 0.0117 | 0.0160 | 0.0628 | 0.0249 | 0.2832 |
| −0.157 | 2.81×10¹⁸ | 0.2148 | 0.0253 | 0.0346 | 0.1359 | 0.0540 | 0.6132 |
| −0.137 | 6.08×10¹⁸ | 0.4647 | 0.0548 | 0.0749 | 0.2939 | 0.1168 | 1.3265 |
| −0.117 | 1.32×10¹⁹ | 1.0032 | 0.1183 | 0.1618 | 0.6341 | 0.2524 | 2.8627 |
| −0.097 | 2.84×10¹⁹ | 2.1561 | 0.2544 | 0.3482 | 1.3606 | 0.5435 | 6.1466 |
| −0.077 | 6.08×10¹⁹ | 4.5889 | 0.5427 | 0.7425 | 2.8861 | 1.1617 | 13.0552 |

Between those rows, the 1.0×10¹⁷ electrons per cm³ of a net doping of 10¹⁷ have this σ/τ, in the same unit:

```
    0.007650     0.000901     0.001233
    0.000901     0.004842     0.001921
    0.001233     0.001921     0.021847
```

Dividing by ne²/mₑ = 0.2818, also in that unit, gives 1/m in 1/mₑ:

```
    0.02715     0.00320     0.00438
    0.00320     0.01718     0.00682
    0.00438     0.00682     0.07753
```

Its principal masses are 13 along [0 0 1], over 30 along (0.97, 0.23, −0.12) and over 30 along [−1 2 0]. The conductivity mass of grains side by side is their harmonic mean, 24.6 mₑ. The Fermi level lies 0.243 eV from the edge, inside the gap, where one parabolic band of free electrons would hold 2.09×10¹⁵ per cm³. The density-of-states mass is therefore (1.00×10¹⁷/2.09×10¹⁵)^(2/3) = 13.2 mₑ.

With four different tenths of the k-points left out of the fit, though never the two at the edges, the conductivity mass is 24.25, 25.26, 24.91 and 24.36. Its largest change, 0.64 mₑ, is taken as the error from the sampling. BoltzTraP2's four fits and sums, for both carriers, took 14 s on 4 CPUs (AMD EPYC).

Hotter carriers reach further from the edge, where a band is no longer a parabola and other valleys begin:

| Carriers | T (K) | Lightest | Middle | Heaviest | Conductivity mass | Density-of-states mass |
| --- | --- | --- | --- | --- | --- | --- |
| holes | 300 | 0.493 | over 30 | over 30 | 1.48 | 4.95 |
| holes | 600 | 0.505 | over 30 | over 30 | 1.52 | 3.19 |
| holes | 900 | 0.522 | over 30 | over 30 | 1.57 | 2.47 |
| electrons | 300 | 12.7 | over 30 | over 30 | 24.6 | 13.2 |
| electrons | 600 | 23.3 | over 30 | over 30 | over 30 | 10.2 |
| electrons | 900 | over 30 | over 30 | over 30 | over 30 | 8.31 |

### The undoped crystal

A band holds carriers as N = 2(m kT/2πħ²)^(3/2) levels at its edge would, with m the density-of-states mass above. Heat then excites nᵢ = √(N_c N_v) exp(−E_g/2kT) of each kind. The gap is 0.477 + 1.570 = 2.047 eV, with the correction from the dielectric-dependent hybrid of r²SCAN, and is kept at its value for atoms at rest. Hybrids differ in how much exact exchange they mix in, and so in the gap. In the calculation of this polymorph's optics, HSE06 widens it by 1.702 − 0.479 = 1.223 eV. That would multiply nᵢ at 300 K by exp((1.570 − 1.223) eV/2kT), which is about 820, and shows how uncertain nᵢ is.

| T (K) | N_c (per cm³) | N_v (per cm³) | E_g/2kT | nᵢ (per cm³) | Fermi level above the valence top (eV) |
| --- | --- | --- | --- | --- | --- |
| 300 | 1.20×10²¹ | 2.77×10²⁰ | 39.58 | 3720 | 1.004 |
| 600 | 2.31×10²¹ | 4.04×10²⁰ | 19.79 | 2.45×10¹² | 0.978 |
| 900 | 3.12×10²¹ | 5.07×10²⁰ | 13.19 | 2.34×10¹⁵ | 0.953 |

### Limits

A mass's error bar is its largest change when a tenth of the k-points is left out of the fit. That covers the sampling alone, and not the functional or the model. Along (0.00, 0.97, 0.25) and [0 −1 1] the holes' mass is over 3, so their motion that way would be by hopping, and band transport's values along it aren't to be believed. Spin–orbit coupling is left out of S10, though heavy elements make up much of a band edge in the run that relaxed the cell, so that side's mass is uncertain. No Boltzmann mobility is given for holes. It would need the static permittivity and the elastic constants of this cell from DFT. No Boltzmann mobility is given for electrons. The electrons' conductivity mass is over 3 electron masses, so they would go only about an atomic spacing between collisions, and band transport doesn't describe them. Whether the crystal can be doped is a question for its defects.

## Thermoelectric transport in K2CrPdO5 (S10)

The bands are VASP's, in r²SCAN, with a Hubbard U where the polymorph has one.

The values are those of state S10, which stands for the polymorph. The bands, and any rates of scattering, are those of the calculation of the carriers.

### From the bands alone

The Seebeck coefficient S is the mean entropy that a carrier takes with it, over its charge. It depends on how the time between collisions changes with energy, and not on its size, so with few carriers, all of one kind, the bands nearly settle it. Rigid bands are filled to each doping. Two simple models show how much it hangs on the scattering: one time for all carriers, and a rate in proportion to the density of states, as sound waves give. σ/τ is the conductivity for each second of that one time. A mean S is tr(σS)/tr σ, in which each direction counts by its conductivity, so off-diagonal terms can put it outside the three entries shown. The second model's rate can turn the sign of S, which is that model's doing and no prediction. Where heat excites about as many carriers as the doping gives, electrons and holes cancel in S, which then hangs on the gap and on the ratio of their times.

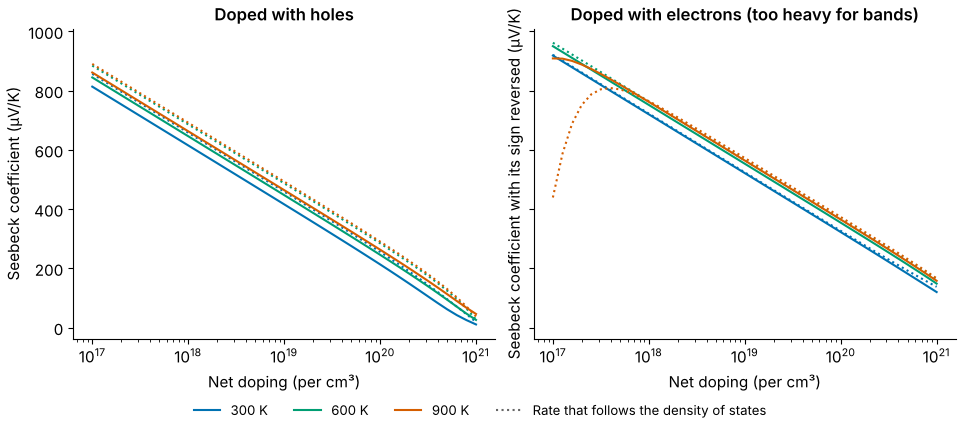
The Seebeck coefficient of K2CrPdO5 (S10) from its bands alone, for grains side by side. Solid lines give every carrier the same time between collisions, and dotted ones a rate of scattering in proportion to the density of states. Where the carriers are too heavy for bands, the values are only formal.

With holes, BoltzTraP2's sums give the following, with S in μV/K:

| T (K) | Net doping per cm³ | Fermi level into the band (eV) | S xx | S yy | S zz | Mean S | Mean S in the second model | σ/τ (S/(m s)) |
| --- | --- | --- | --- | --- | --- | --- | --- | --- |
| 300 | 10¹⁷ | −0.205 | +814 | +754 | +748 | +814 | +857 | 1.91×10¹⁵ |
| 300 | 3×10¹⁷ | −0.176 | +719 | +659 | +653 | +719 | +762 | 5.72×10¹⁵ |
| 300 | 10¹⁸ | −0.145 | +615 | +555 | +549 | +615 | +658 | 1.91×10¹⁶ |
| 300 | 3×10¹⁸ | −0.117 | +521 | +460 | +455 | +520 | +563 | 5.72×10¹⁶ |
| 300 | 10¹⁹ | −0.085 | +416 | +357 | +351 | +416 | +459 | 1.90×10¹⁷ |
| 300 | 3×10¹⁹ | −0.055 | +321 | +262 | +256 | +321 | +363 | 5.70×10¹⁷ |
| 300 | 10²⁰ | −0.019 | +214 | +159 | +151 | +213 | +256 | 1.89×10¹⁸ |
| 300 | 3×10²⁰ | +0.027 | +110 | +86 | +73 | +110 | +150 | 5.59×10¹⁸ |
| 300 | 10²¹ | +0.234 | +11 | +73 | −28 | +11 | +19 | 1.76×10¹⁹ |
| 600 | 10¹⁷ | −0.429 | +845 | +857 | +812 | +845 | +885 | 1.86×10¹⁵ |
| 600 | 3×10¹⁷ | −0.372 | +750 | +762 | +717 | +750 | +790 | 5.58×10¹⁵ |
| 600 | 10¹⁸ | −0.310 | +646 | +659 | +614 | +646 | +686 | 1.86×10¹⁶ |
| 600 | 3×10¹⁸ | −0.253 | +552 | +564 | +519 | +551 | +591 | 5.57×10¹⁶ |
| 600 | 10¹⁹ | −0.190 | +448 | +461 | +415 | +447 | +487 | 1.86×10¹⁷ |
| 600 | 3×10¹⁹ | −0.132 | +352 | +368 | +321 | +352 | +392 | 5.57×10¹⁷ |
| 600 | 10²⁰ | −0.063 | +246 | +272 | +219 | +246 | +285 | 1.85×10¹⁸ |
| 600 | 3×10²⁰ | +0.017 | +144 | +204 | +132 | +144 | +180 | 5.50×10¹⁸ |
| 600 | 10²¹ | +0.228 | +26 | +251 | +98 | +26 | +27 | 1.66×10¹⁹ |
| 900 | 10¹⁷ | −0.662 | +861 | +887 | −148 | +861 | +890 | 1.80×10¹⁵ |
| 900 | 3×10¹⁷ | −0.576 | +767 | +889 | +589 | +767 | +796 | 5.40×10¹⁵ |
| 900 | 10¹⁸ | −0.483 | +663 | +797 | +645 | +663 | +692 | 1.80×10¹⁶ |
| 900 | 3×10¹⁸ | −0.398 | +568 | +704 | +565 | +568 | +597 | 5.40×10¹⁶ |
| 900 | 10¹⁹ | −0.303 | +464 | +601 | +464 | +464 | +493 | 1.80×10¹⁷ |
| 900 | 3×10¹⁹ | −0.216 | +369 | +508 | +370 | +369 | +397 | 5.39×10¹⁷ |
| 900 | 10²⁰ | −0.115 | +263 | +411 | +268 | +263 | +290 | 1.79×10¹⁸ |
| 900 | 3×10²⁰ | −0.005 | +163 | +335 | +182 | +163 | +186 | 5.28×10¹⁸ |
| 900 | 10²¹ | +0.211 | +46 | +235 | +140 | +46 | +38 | 1.50×10¹⁹ |

With four different tenths of the k-points left out of the fit, the mean S at 300 K and 10¹⁹ holes per cm³ is +416.6, +416.5, +416.5 and +416.7.

With electrons, which are too heavy for band transport, so that these are formal values, BoltzTraP2's sums give the following, with S in μV/K:

| T (K) | Net doping per cm³ | Fermi level into the band (eV) | S xx | S yy | S zz | Mean S | Mean S in the second model | σ/τ (S/(m s)) |
| --- | --- | --- | --- | --- | --- | --- | --- | --- |
| 300 | 10¹⁷ | −0.243 | −938 | −905 | −913 | −919 | −921 | 1.14×10¹⁴ |
| 300 | 3×10¹⁷ | −0.214 | −844 | −810 | −818 | −824 | −826 | 3.43×10¹⁴ |
| 300 | 10¹⁸ | −0.183 | −740 | −707 | −715 | −720 | −723 | 1.14×10¹⁵ |
| 300 | 3×10¹⁸ | −0.155 | −645 | −612 | −620 | −625 | −628 | 3.43×10¹⁵ |
| 300 | 10¹⁹ | −0.124 | −541 | −508 | −516 | −522 | −524 | 1.14×10¹⁶ |
| 300 | 3×10¹⁹ | −0.095 | −447 | −413 | −421 | −427 | −430 | 3.41×10¹⁶ |
| 300 | 10²⁰ | −0.063 | −343 | −309 | −317 | −323 | −327 | 1.11×10¹⁷ |
| 300 | 3×10²⁰ | −0.033 | −249 | −212 | −220 | −227 | −234 | 3.16×10¹⁷ |
| 300 | 10²¹ | +0.005 | −149 | −102 | −111 | −120 | −138 | 8.66×10¹⁷ |
| 600 | 10¹⁷ | −0.519 | −972 | −936 | −943 | −950 | −962 | 6.52×10¹³ |
| 600 | 3×10¹⁷ | −0.463 | −877 | −841 | −848 | −856 | −867 | 1.96×10¹⁴ |
| 600 | 10¹⁸ | −0.400 | −774 | −738 | −744 | −752 | −763 | 6.52×10¹⁴ |
| 600 | 3×10¹⁸ | −0.344 | −679 | −643 | −650 | −657 | −669 | 1.95×10¹⁵ |
| 600 | 10¹⁹ | −0.281 | −575 | −539 | −546 | −553 | −565 | 6.51×10¹⁵ |
| 600 | 3×10¹⁹ | −0.224 | −480 | −444 | −451 | −459 | −470 | 1.95×10¹⁶ |
| 600 | 10²⁰ | −0.161 | −376 | −340 | −347 | −354 | −366 | 6.41×10¹⁶ |
| 600 | 3×10²⁰ | −0.102 | −280 | −243 | −250 | −258 | −270 | 1.86×10¹⁷ |
| 600 | 10²¹ | −0.031 | −172 | −132 | −140 | −149 | −162 | 5.47×10¹⁷ |
| 900 | 10¹⁷ | −0.803 | −804 | −957 | −953 | −909 | −439 | 4.71×10¹³ |
| 900 | 3×10¹⁷ | −0.717 | −864 | −862 | −858 | −861 | −802 | 1.39×10¹⁴ |
| 900 | 10¹⁸ | −0.624 | −779 | −759 | −754 | −762 | −764 | 4.61×10¹⁴ |
| 900 | 3×10¹⁸ | −0.539 | −686 | −664 | −660 | −668 | −676 | 1.38×10¹⁵ |
| 900 | 10¹⁹ | −0.445 | −582 | −560 | −556 | −564 | −573 | 4.60×10¹⁵ |
| 900 | 3×10¹⁹ | −0.360 | −487 | −465 | −461 | −469 | −478 | 1.38×10¹⁶ |
| 900 | 10²⁰ | −0.265 | −383 | −361 | −356 | −365 | −373 | 4.54×10¹⁶ |
| 900 | 3×10²⁰ | −0.177 | −286 | −265 | −260 | −268 | −277 | 1.32×10¹⁷ |
| 900 | 10²¹ | −0.073 | −176 | −157 | −148 | −158 | −166 | 3.95×10¹⁷ |

With four different tenths of the k-points left out of the fit, the mean S at 300 K and 10¹⁹ electrons per cm³ is −520.3, −521.2, −521.6 and −520.7.

### Limits

The error bar on a Seebeck coefficient from the bands alone is its largest change when a tenth of the k-points is left out of the fit. That covers the sampling alone, and not the functional or the model. Along (0.00, 0.97, 0.25) and [0 −1 1] the holes' mass is over 3, so their motion that way would be by hopping, and band transport's values along it aren't to be believed. Spin–orbit coupling is left out of S10, though heavy elements make up much of a band edge in the run that relaxed the cell, so that side's mass is uncertain. No power factor is given for holes. It would need the static permittivity and the elastic constants of this cell from DFT. No power factor is given for electrons. The electrons' conductivity mass is over 3 electron masses, so they would go only about an atomic spacing between collisions, and band transport doesn't describe them. The electrons are so heavy that they may hop, and the Seebeck coefficient of a band then doesn't apply. The bands are taken as rigid, and as they are at 0 K. Whether the crystal can be doped so far, or survives these temperatures, isn't decided here.
